# Simulated properties of Cs15Na3Nb2V2AsPO24, polymorph F2 (part 8 of 8)

The nominal charges in Cs15Na3Nb2V2AsPO24 are Cs +1, Na +1, Nb +5, V +5, As +5, P +5 and O -2. A structure search gave the polymorphs and their orderings their names. “The learned potential” is the interatomic potential of that search. PET-MAD and PET-OMat are open learned potentials, and are named wherever they're used. These logs supplement a report on the compound, whose other calculations supply the inputs that aren't derived here.

F2-5, an ordering of polymorph F2, as relaxed in r²SCAN+rVV10 with no U, in fractional coordinates:
P1; a 8.432, b 8.714, c 14.267, α 89.4, β 74.4, γ 88.4
Cs 0.495 0.725 0.542
Cs 0.331 0.230 0.861
Cs 0.670 0.267 0.158
Cs 0.488 0.247 0.514
Cs 0.334 0.764 0.832
Cs 0.377 0.542 0.332
Cs 0.705 0.452 0.725
Cs 0.953 0.544 0.970
Cs 0.006 0.269 0.459
Cs 0.168 0.739 0.159
Cs 0.985 0.750 0.495
Cs 0.159 0.277 0.156
Cs 0.771 0.990 0.328
Cs 0.110 0.017 0.672
Cs 0.558 0.943 0.017
Na 0.690 0.723 0.182
Na 0.821 0.800 0.808
Na 0.842 0.192 0.871
Nb 0.159 0.488 0.685
Nb 0.319 0.004 0.332
V 0.997 0.003 0.005
V 0.520 0.515 0.990
As 0.659 0.987 0.678
P 0.844 0.517 0.304
O 0.011 0.530 0.328
O 0.369 0.475 0.701
O 0.531 0.567 0.104
O 0.764 0.363 0.344
O 0.033 0.332 0.756
O 0.319 0.517 0.987
O 0.063 0.676 0.728
O 0.967 0.198 0.003
O 0.727 0.655 0.347
O 0.182 0.475 0.552
O 0.955 0.933 0.902
O 0.875 0.522 0.191
O 0.310 0.944 0.459
O 0.779 0.063 0.573
O 0.198 0.967 0.004
O 0.112 0.984 0.314
O 0.457 0.021 0.682
O 0.867 0.923 0.107
O 0.697 0.794 0.678
O 0.627 0.646 0.907
O 0.370 0.210 0.319
O 0.703 0.059 0.778
O 0.606 0.335 0.960
O 0.470 0.888 0.241
Cs has 5 to 9 O at 2.82–3.61 Å (uncounted ones from 3.44); Na has 5 O at 2.29–2.53 Å; Nb has 4 O at 1.85–1.86 Å; V has 4 O at 1.71–1.72 Å; As has 4 O at 1.70–1.71 Å; P has 4 O at 1.55–1.56 Å.
By those neighbours, the Cs polyhedra share corners, edges and faces with one another and form a three-dimensional network; the Na polyhedra share edges with one another and form isolated groups; no two Nb share an anion; no two V share an anion; no two As share an anion; no two P share an anion. All the bonds between cations and anions together form a three-dimensional network.

A calculation below may use another cell or other axes, or relax the structure again.

## Dopants and hydrogen in polymorph F2 of Cs₁₅Na₃Nb₂V₂AsPO₂₄

### The set-up

A dopant is useful if it takes a site as an ion of another charge, and leaves its spare electron or hole in a band. For each of the crystal's ions, the ion of one charge more or less that is nearest to it in tabulated radius, from a list of common dopants, was tried where one was near enough. Hydrogen, which gets into most crystals, was put between the sites.

The supercell of 96 atoms, the settings of VASP's r²SCAN+rVV10, the formation energy and the crystal's chemical potentials are those of the native point defects. There the perfect cell's energy was −1454.6999 eV, and HSE06's band edges gave E_v = −0.199 eV and a gap of 5.28 eV.

### The dopants' chemical potentials

Each dopant is as rich as it can be without forming its pure element, or one of a few of its binaries with the crystal's elements. Unlike the crystal's own competing phases, these keep their calculated energies. Its other compounds weren't calculated, and any that form first would raise its formation energy, so these values favour dissolving it. The transition levels don't depend on that. A substitute was tried ionised and neutral, and with one more carrier if the neutral one kept its first, since two carriers together can be cheaper than one.

VASP's last line for each pure dopant is this, with the cell that it's for.

```
Ge2     1 F= -.27570389E+02 E0= -.27570388E+02  d E =-.188582E-05
Ca1     1 F= -.67510948E+01 E0= -.67486531E+01  d E =-.488345E-02
Si2     1 F= -.17405182E+02 E0= -.17405182E+02  d E =-.170225E-09
Ti3     1 F= -.38146896E+02 E0= -.38141711E+02  d E =-.103708E-01
W1      1 F= -.51384780E+02 E0= -.51384400E+02  d E =-.758999E-03
Mo1     1 F= -.25888894E+02 E0= -.25887240E+02  d E =-.330815E-02
H2      1 F= -.68199768E+01 E0= -.68199768E+01  d E =-.303716E-40
```

So for each atom they have −13.7852 eV for Ge, −6.7487 eV for Ca, −8.7026 eV for Si, −12.7139 eV for Ti, −51.3844 eV for W, −25.8872 eV for Mo and −3.4100 eV for H.

For the binaries it printed these.

```
Ge2O4       1 F= -.61935988E+02 E0= -.61935988E+02  d E =-.250723E-17
Ca1O1       1 F= -.19049449E+02 E0= -.19049449E+02  d E =-.453446E-72
Si3O6       1 F= -.88068474E+02 E0= -.88068474E+02  d E =-.595657E-55
Ti2O4       1 F= -.68487435E+02 E0= -.68487435E+02  d E =-.803942E-52
Ti6O10      1 F= -.18584484E+03 E0= -.18582203E+03  d E =-.456077E-01  mag=     3.4111
Ti4O6       1 F= -.11733633E+03 E0= -.11733001E+03  d E =-.126399E-01
W4O12       1 F= -.31034371E+03 E0= -.31034371E+03  d E =-.831837E-52
W4O8        1 F= -.27681907E+03 E0= -.27681461E+03  d E =-.892640E-02
Mo2O6       1 F= -.10300440E+03 E0= -.10300440E+03  d E =-.410233E-11
Mo4O8       1 F= -.17544682E+03 E0= -.17544214E+03  d E =-.935848E-02
Cs1H1       1 F= -.28556103E+02 E0= -.28556103E+02  d E =-.917701E-28
Na1H1       1 F= -.73089194E+01 E0= -.73089194E+01  d E =-.969110E-75
Nb1H2       1 F= -.32155070E+02 E0= -.32152262E+02  d E =-.561627E-02
V1H2        1 F= -.21384767E+02 E0= -.21381879E+02  d E =-.577471E-02  mag=    -0.0005
V2H1        1 F= -.31629300E+02 E0= -.31625224E+02  d E =-.815114E-02
H8O4        1 F= -.62948290E+02 E0= -.62948290E+02  d E =-.252771E-42
```

A binary D_m X_n with a formation energy ΔH from the pure elements allows at most Δμ(D) = (ΔH − n Δμ(X))/m.

| Binary | ΔH (eV for its formula) | Most Δμ of the dopant, O-rich (eV) | Most Δμ of the dopant, O-poor (eV) |
|---|---|---|---|
| GeO₂ | −5.83 | −5.49 | 0.49 |
| CaO | −6.62 | −6.46 | −3.46 |
| SiO₂ | −9.30 | −8.96 | −2.98 |
| TiO₂ | −10.18 | −9.84 | −3.85 |
| Ti₃O₅ | −26.39 | −8.51 | −3.53 |
| Ti₂O₃ | −16.21 | −7.85 | −3.36 |
| WO₃ | −9.17 | −8.66 | 0.31 |
| WO₂ | −6.47 | −6.13 | −0.14 |
| MoO₃ | −8.59 | −8.08 | 0.90 |
| MoO₂ | −6.62 | −6.28 | −0.30 |
| CsH | −0.58 | 2.12 | 0.01 |
| NaH | −0.62 | 2.29 | 0.19 |
| NbH₂ | −0.80 | 4.74 | 1.91 |
| VH₂ | −0.75 | 4.90 | 2.08 |
| V₂H | −0.59 | 20.53 | 9.23 |
| H₂O | −3.24 | −1.54 | −0.04 |

The lowest limit counts, and the pure element's is 0.

| Dopant | Δμ, O-rich (eV) | Δμ, O-poor (eV) |
|---|---|---|
| Ge | −5.49, by GeO₂ | 0.00, by Ge |
| Ca | −6.46, by CaO | −3.46, by CaO |
| Si | −8.96, by SiO₂ | −2.98, by SiO₂ |
| Ti | −9.84, by TiO₂ | −3.85, by TiO₂ |
| W | −8.66, by WO₃ | −0.14, by WO₂ |
| Mo | −8.08, by MoO₃ | −0.30, by MoO₂ |
| H | −1.54, by H₂O | −0.04, by H₂O |

### Choosing each dopant's site

Each was first relaxed on every distinct site, neutral, in the potential PET-MAD, which returned these energies in eV. A star marks a relaxation that hadn't ended. An element's distinct sites are numbered, and so are the voids between the atoms, the widest first.

| Dopant | Sites |
|---|---|
| Ge-on-V substitute | V1 −617.073; V2 −617.057 |
| Ca-on-Na substitute | Na1 −628.954; Na2 −628.950; Na3 −628.985 |
| Si-on-P substitute | P1 −624.776 |
| Ti-on-Nb substitute | Nb1 −622.069; Nb2 −621.996 |
| W-on-Nb substitute | Nb1 −626.765; Nb2 −626.876 |
| Mo-on-V substitute | V1 −626.738; V2 −626.775 |
| H interstitial | void 1 −627.572; void 2 −627.561; void 3 −627.397; void 4 −627.377; void 5 −627.568; void 6 −627.582; void 7 −626.957; void 8 −627.133 |

Together these 20 relaxations took 1 min of wall time on 60 CPU cores.

### The dopants, one by one

Each cell's orbitals, correction and error bar are found as for the native defects.

#### The Ge-on-V substitute, on site V1

##### Charge +1, with two parallel spins

VASP printed this energy after each step of the relaxation, in eV, and then these last iterations.

```
   1 F= -.14494254E+04 E0= -.14494185E+04  d E =-.138610E-01  mag=     2.0000
   1 F= -.14493862E+04 E0= -.14493809E+04  d E =-.144939E+04  mag=     2.0000
   2 F= -.14494678E+04 E0= -.14494617E+04  d E =-.144947E+04  mag=     2.0000
   3 F= -.14495056E+04 E0= -.14495056E+04  d E =-.144951E+04  mag=     2.0000
   4 F= -.14495820E+04 E0= -.14495820E+04  d E =-.144958E+04  mag=     2.0000
   5 F= -.14493782E+04 E0= -.14493716E+04  d E =-.144938E+04  mag=     2.0000
   6 F= -.14494330E+04 E0= -.14494276E+04  d E =-.144943E+04  mag=     2.0000
   7 F= -.14494130E+04 E0= -.14494071E+04  d E =-.144941E+04  mag=     2.0000
   8 F= -.14494868E+04 E0= -.14494868E+04  d E =-.144949E+04  mag=     2.0000
   9 F= -.14495024E+04 E0= -.14494992E+04  d E =-.144950E+04  mag=     2.0000
   1 F= -.14494362E+04 E0= -.14494301E+04  d E =-.120977E-01  mag=     2.0000
   1 F= -.14494702E+04 E0= -.14494644E+04  d E =-.117618E-01  mag=     2.0000
   1 F= -.14494702E+04 E0= -.14494642E+04  d E =-.118401E-01  mag=     2.0000
   1 F= -.14493438E+04 E0= -.14493379E+04  d E =-.116763E-01  mag=     2.0000
   1 F= -.14493430E+04 E0= -.14493370E+04  d E =-.120942E-01  mag=     2.0000
   1 F= -.14489012E+04 E0= -.14488949E+04  d E =-.144890E+04  mag=     2.0000
   2 F= -.14494193E+04 E0= -.14494135E+04  d E =-.144942E+04  mag=     2.0000
   3 F= -.14493368E+04 E0= -.14493307E+04  d E =-.144934E+04  mag=     2.0000
   4 F= -.14478181E+04 E0= -.14478119E+04  d E =-.144782E+04  mag=     2.0000
   5 F= -.14490590E+04 E0= -.14490528E+04  d E =-.144906E+04  mag=     2.0000
   6 F= -.14493404E+04 E0= -.14493343E+04  d E =-.144934E+04  mag=     2.0000
   7 F= -.14492000E+04 E0= -.14491939E+04  d E =-.144920E+04  mag=     2.0000
   8 F= -.14475020E+04 E0= -.14474974E+04  d E =-.144750E+04  mag=     2.0000
   9 F= -.14489255E+04 E0= -.14489200E+04  d E =-.144893E+04  mag=     2.0000
  10 F= -.14491396E+04 E0= -.14491334E+04  d E =-.144914E+04  mag=     2.0000
  11 F= -.14488918E+04 E0= -.14488867E+04  d E =-.144889E+04  mag=     2.0000
  12 F= -.14491354E+04 E0= -.14491299E+04  d E =-.144914E+04  mag=     2.0000
   1 F= -.14491652E+04 E0= -.14491598E+04  d E =-.107955E-01  mag=     2.0000
   1 F= -.14494238E+04 E0= -.14494184E+04  d E =-.107216E-01  mag=     2.0000

       N       E                     dE             d eps       ncg     rms          rms(c)
DAV:   1    -0.144942858562E+04   -0.14494E+04   -0.33874E-02  1275   0.140E-01    0.206E+00
DAV:   2    -0.144942740305E+04    0.11826E-02   -0.44084E-03  1200   0.140E-01    0.205E+00
DAV:   3    -0.144942466977E+04    0.27333E-02   -0.27270E-03   945   0.790E-02    0.134E+00
DAV:   4    -0.144942379473E+04    0.87504E-03   -0.51618E-03  1020   0.717E-02
   1 F= -.14494238E+04 E0= -.14494184E+04  d E =-.107216E-01  mag=     2.0000

  free  energy   TOTEN  =     -1449.42379473 eV
  energy  without entropy=    -1449.41307311  energy(sigma->0) =    -1449.41843392
```

It has 2 holes more than the nominal charges would give. It started from the neutral state's atoms. In 29 steps F fell by 0.00 eV, E0 ended at −1449.4184 eV, and the largest force ended at 0.558 eV/Å. The cell's moment was held at 2.00 μB. The last 15 of those steps, a run of their own, and the second sampling of k took 77 min of wall time on 60 CPU cores.

Its atoms are O 1 to 48, Na 49 to 54, P 55 to 56, V 57 to 59, Ge 60, As 61 to 62, Nb 63 to 66 and Cs 67 to 96. These are the relaxed atoms nearest to the defect, and any others that moved far or hold much spin, with the moments that VASP found in their spheres.

| Atom | From the defect (Å) | Offset x, y, z (Å) | Moved (Å) | Moment (μB) |
|---|---|---|---|---|
| Ge60 (the defect's) | 0.00 | 0.00 0.00 0.00 | 0.12 | −0.03 |
| O42 | 1.75 | −0.73 −0.72 1.42 | 0.14 | 0.05 |
| O35 | 1.75 | −0.76 −0.53 −1.49 | 0.08 | 0.05 |
| O15 | 1.80 | 1.80 0.01 0.02 | 0.25 | 0.40 |
| O8 | 1.81 | 0.04 1.81 −0.01 | 0.21 | 0.45 |
| Na51 | 3.09 | −1.70 1.68 −1.96 | 0.08 | 0.00 |
| Cs76 | 3.64 | 2.03 −2.21 2.05 | 0.01 | 0.01 |
| Cs96 | 3.70 | −3.68 −0.45 0.09 | 0.07 | 0.00 |
| Cs69 | 3.73 | −2.05 2.37 2.04 | 0.02 | 0.01 |
| Cs83 | 3.82 | 2.44 2.05 −2.10 | 0.09 | 0.00 |
| Cs71 | 3.85 | 2.21 −2.01 −2.43 | 0.03 | 0.00 |
| Na52 | 3.88 | −1.95 −2.40 2.35 | 0.07 | 0.00 |
| Cs93 | 3.90 | 2.21 2.50 2.00 | 0.14 | 0.00 |
| Na53 | 3.94 | −2.24 −1.71 −2.75 | 0.03 | 0.00 |
| O4 | 5.68 | −0.50 3.26 4.62 | 0.04 | 0.15 |
| O25 | 6.59 | 1.54 4.67 4.38 | 0.02 | 0.14 |
| O28 | 7.20 | −0.73 −5.48 4.61 | 0.03 | 0.10 |

VASP's levels round the last filled one were these, in eV.

```
 spin component 1
 k-point     1 :       0.2300   -0.2300   -0.2500
  band No.  band energies     occupation
    346       0.1532      1.00000
    347       0.1612      1.00000
    348       0.1723      1.00000
    349       0.1908      1.00000
    350       0.2066      1.00000
    351       0.2347      1.00000
    352       4.6770      0.00000
    353       4.7007      0.00000
    354       4.7543      0.00000
    355       4.7709      0.00000
    356       4.8033      0.00000
    357       4.8361      0.00000
 spin component 2
 k-point     1 :       0.2300   -0.2300   -0.2500
  band No.  band energies     occupation
    344       0.2040      1.00000
    345       0.2102      1.00000
    346       0.2359      1.00000
    347       0.2588      1.00000
    348       0.3029      0.97601
    349       0.3232      0.70550
    350       0.3376      0.31850
    351       1.1043      0.00000
    352       4.6767      0.00000
    353       4.7006      0.00000
    354       4.7544      0.00000
    355       4.7714      0.00000
```

The mean potential at the atoms differs from the perfect cell's so that +0.032 eV is added to each, and the perfect cell's highest filled level, 0.553 eV, is taken away. The shares are from VASP's projections on the atoms.

| Spin | Band | Level (eV) | Filling | Atoms spanned | Largest shares |
|---|---|---|---|---|---|
| up | 351 | −0.29 | 1.00 | 8.3 | O30 22%, O27 19%, O47 14% |
| up | 352 | 4.16 | 0.00 | 3 | V58 54%, V57 16%, V59 10% |
| down | 349 | −0.20 | 0.71 | 10.9 | O28 14%, O33 14%, O35 13% |
| down | 350 | −0.18 | 0.32 | 8.7 | O4 21%, O25 20%, O28 10% |
| down | 351 | 0.58 | 0.00 | 2.4 | O8 48%, O15 43% |

Some of these orbitals are only partly filled, so a further distortion or another spin state could lower the energy.

VASP's potentials at the atoms were these, in eV.

```
       1 -76.3358       2 -76.0303       3 -76.1623       4 -76.6761       5 -76.0045
       6 -76.1489       7 -76.0439       8 -76.9311       9 -76.5413      10 -76.0204
      11 -76.2414      12 -76.3357      13 -75.9843      14 -76.2177      15 -76.8902
      16 -75.9672      17 -76.1653      18 -76.1823      19 -76.1367      20 -76.1685
      21 -76.0028      22 -76.2070      23 -76.2107      24 -75.9290      25 -76.6547
      26 -76.0078      27 -76.1318      28 -76.5193      29 -75.9757      30 -76.1047
      31 -76.0223      32 -76.2469      33 -76.5823      34 -76.0415      35 -75.9851
      36 -76.2502      37 -76.0134      38 -76.2363      39 -76.2320      40 -76.0287
      41 -76.1778      42 -75.9939      43 -76.0989      44 -76.1446      45 -75.9513
      46 -76.2772      47 -76.1543      48 -75.9686      49 -50.9070      50 -50.6945
      51 -50.9140      52 -50.7636      53 -50.5826      54 -50.9270      55 -90.6986
      56 -90.5786      57 -56.6480      58 -56.6677      59 -56.6037      60 -38.0230
      61 -57.9918      62 -57.9479      63 -43.1504      64 -43.1001      65 -43.1432
      66 -43.0668      67 -54.3115      68 -53.9515      69 -53.9533      70 -54.3050
      71 -54.0337      72 -54.4841      73 -54.4111      74 -54.4557      75 -54.0500
      76 -53.8990      77 -54.2971      78 -54.5317      79 -54.4712      80 -54.2808
      81 -54.5793      82 -54.3463      83 -53.8299      84 -53.8588      85 -54.3430
      86 -53.8900      87 -54.4649      88 -54.4871      89 -54.4069      90 -54.0290
      91 -53.8037      92 -54.2794      93 -54.3989      94 -54.4630      95 -54.2643
      96 -54.4947
```

The point-charge model gives +0.191 eV for the images. Beyond 5.98 Å the 56 far atoms' potentials differ from the model's by +0.080 V, with a scatter of 0.178 V. So E_corr = 0.191 − (+1)(0.080) = +0.111 eV.

E_defect − E_perfect = −1449.4184 − (−1454.6999) = 5.281 eV.

With the second sampling of k the same atoms gave this.

```
   1 F= -.14494483E+04 E0= -.14494436E+04  d E =-.957377E-02  mag=     2.0000
```

There the difference is −1449.4436 − (−1454.7149) = 5.271 eV. The error bar is √(0.010² + 0.178² + 0.006²), which is rounded to 0.18 eV.

Against the pure elements, with E_F = 0, E_f = 5.281 + (0.111) + (−13.814) − (−13.785) + (+1)(−0.199) = 5.16 ± 0.18 eV. It becomes 5.16 + (−10.56) − (−5.49) = 0.10 eV when O-rich and 5.16 + (−4.91) − (0.00) = 0.26 eV when O-poor.

##### Charge +1, another start

VASP printed this energy after each step of the relaxation, in eV, and then these last iterations.

```
   1 F= -.14489133E+04 E0= -.14489024E+04  d E =-.218536E-01
   1 F= -.14489529E+04 E0= -.14489401E+04  d E =-.144895E+04
   2 F= -.14490410E+04 E0= -.14490271E+04  d E =-.144904E+04
   3 F= -.14490425E+04 E0= -.14490281E+04  d E =-.144904E+04
   4 F= -.14490723E+04 E0= -.14490578E+04  d E =-.144907E+04
   5 F= -.14490656E+04 E0= -.14490505E+04  d E =-.144907E+04
   6 F= -.14490891E+04 E0= -.14490739E+04  d E =-.144909E+04
   7 F= -.14490817E+04 E0= -.14490669E+04  d E =-.144908E+04
   8 F= -.14490953E+04 E0= -.14490802E+04  d E =-.144910E+04
   9 F= -.14490922E+04 E0= -.14490770E+04  d E =-.144909E+04
  10 F= -.14490966E+04 E0= -.14490813E+04  d E =-.144910E+04
  11 F= -.14490945E+04 E0= -.14490795E+04  d E =-.144909E+04
  12 F= -.14490971E+04 E0= -.14490819E+04  d E =-.144910E+04
   1 F= -.14490963E+04 E0= -.14490811E+04  d E =-.303931E-01

       N       E                     dE             d eps       ncg     rms          rms(c)
...
DAV:  18    -0.144909707205E+04   -0.73935E-03   -0.15366E-02   848   0.143E-01    0.626E-01
DAV:  19    -0.144909743505E+04   -0.36301E-03   -0.15726E-02   672   0.105E-01    0.748E-01
DAV:  20    -0.144909658111E+04    0.85394E-03   -0.25160E-02   672   0.120E-01    0.363E-01
DAV:  21    -0.144909664860E+04   -0.67488E-04   -0.23869E-03   648   0.890E-02    0.285E-01
DAV:  22    -0.144909636239E+04    0.28621E-03   -0.12549E-03   424   0.488E-02    0.219E-01
DAV:  23    -0.144909630386E+04    0.58536E-04   -0.67438E-04   432   0.411E-02
   1 F= -.14490963E+04 E0= -.14490811E+04  d E =-.303931E-01

  free  energy   TOTEN  =     -1449.09630386 eV
  energy  without entropy=    -1449.06591076  energy(sigma->0) =    -1449.08110731
```

It started from the neutral state's atoms. In 14 steps F fell by 0.18 eV, E0 ended at −1449.0811 eV, and the largest force ended at 0.061 eV/Å. Its electrons are even in number, and this run had no unpaired spins. The relaxation and the second sampling of k took 60 min of wall time on 16 CPU cores.

Its atoms are O 1 to 48, Na 49 to 54, P 55 to 56, V 57 to 59, Ge 60, As 61 to 62, Nb 63 to 66 and Cs 67 to 96. These are the relaxed atoms nearest to the defect, and any others that moved far.

| Atom | From the defect (Å) | Offset x, y, z (Å) | Moved (Å) |
|---|---|---|---|
| Ge60 (the defect's) | 0.00 | 0.00 0.00 0.00 | 0.03 |
| O42 | 1.77 | −0.76 −0.74 1.42 | 0.08 |
| O35 | 1.78 | −0.78 −0.60 −1.48 | 0.04 |
| O15 | 1.78 | 1.77 −0.20 0.04 | 0.12 |
| O8 | 1.79 | −0.25 1.77 −0.05 | 0.05 |
| Na51 | 3.08 | −1.79 1.65 −1.88 | 0.03 |
| Cs83 | 3.65 | 2.31 1.98 −2.02 | 0.02 |
| Cs76 | 3.67 | 1.99 −2.27 2.09 | 0.03 |
| Cs96 | 3.70 | −3.67 −0.48 0.11 | 0.03 |
| Cs93 | 3.72 | 2.04 2.38 2.02 | 0.05 |
| Cs69 | 3.77 | −2.12 2.34 2.07 | 0.01 |
| Cs71 | 3.80 | 2.12 −2.06 −2.39 | 0.01 |
| Na52 | 3.93 | −1.99 −2.42 2.37 | 0.04 |
| Na53 | 3.97 | −2.29 −1.75 −2.72 | 0.00 |

VASP's levels round the last filled one were these, in eV.

```
 k-point     1 :       0.2300   -0.2300   -0.2500
  band No.  band energies     occupation
    345       0.1739      1.99991
    346       0.1838      1.99867
    347       0.1939      1.98728
    348       0.2004      1.95827
    349       0.2161      1.64543
    350       0.2216      1.40964
    351       0.2292      1.00079
    352       4.6688      0.00000
    353       4.6810      0.00000
    354       4.7170      0.00000
    355       4.7404      0.00000
    356       4.7465      0.00000
```

The mean potential at the atoms differs from the perfect cell's so that +0.035 eV is added to each, and the perfect cell's highest filled level, 0.553 eV, is taken away. The shares are from VASP's projections on the atoms.

| Band | Level (eV) | Filling | Atoms spanned | Largest shares |
|---|---|---|---|---|
| 350 | −0.30 | 0.70 | 10.5 | O35 21%, O8 14%, O42 12% |
| 351 | −0.29 | 0.50 | 13 | O8 18%, O15 16%, O42 8% |

The orbital that holds the hole, or part of it, spans 16 atoms and lies near the valence band's edge, so the hole has gone to the band. Another start for this charge left no carrier in a band, and that one counts as the defect's own state. Its cell's energy is 0.34 eV lower than this.

##### Charge 0

VASP printed this energy after each step of the relaxation, in eV, and then these last iterations.

```
   1 F= -.14484970E+04 E0= -.14484924E+04  d E =-.903387E-02  mag=     1.0000
   1 F= -.14486025E+04 E0= -.14486025E+04  d E =-.144860E+04  mag=     1.0000
   2 F= -.14488171E+04 E0= -.14488171E+04  d E =-.144882E+04  mag=     1.0000
   3 F= -.14486872E+04 E0= -.14486864E+04  d E =-.144869E+04  mag=     1.0000
   4 F= -.14488967E+04 E0= -.14488967E+04  d E =-.144890E+04  mag=     1.0000
   5 F= -.14488545E+04 E0= -.14488545E+04  d E =-.144885E+04  mag=     1.0000
   6 F= -.14489543E+04 E0= -.14489543E+04  d E =-.144895E+04  mag=     1.0000
   7 F= -.14489788E+04 E0= -.14489788E+04  d E =-.144898E+04  mag=     1.0000
   8 F= -.14490259E+04 E0= -.14490259E+04  d E =-.144903E+04  mag=     1.0000
   9 F= -.14490293E+04 E0= -.14490293E+04  d E =-.144903E+04  mag=     1.0000
  10 F= -.14490619E+04 E0= -.14490619E+04  d E =-.144906E+04  mag=     1.0000
  11 F= -.14490597E+04 E0= -.14490597E+04  d E =-.144906E+04  mag=     1.0000
  12 F= -.14490718E+04 E0= -.14490718E+04  d E =-.144907E+04  mag=     1.0000
  13 F= -.14490680E+04 E0= -.14490680E+04  d E =-.144907E+04  mag=     1.0000
  14 F= -.14490785E+04 E0= -.14490785E+04  d E =-.144908E+04  mag=     1.0000
  15 F= -.14490727E+04 E0= -.14490727E+04  d E =-.144907E+04  mag=     1.0000
  16 F= -.14490835E+04 E0= -.14490835E+04  d E =-.144908E+04  mag=     1.0000
  17 F= -.14490545E+04 E0= -.14490545E+04  d E =-.144905E+04  mag=     1.0000
  18 F= -.14490839E+04 E0= -.14490839E+04  d E =-.144908E+04  mag=     1.0000
  19 F= -.14490807E+04 E0= -.14490807E+04  d E =-.144908E+04  mag=     1.0000
  20 F= -.14490824E+04 E0= -.14490824E+04  d E =-.144908E+04  mag=     1.0000
  21 F= -.14490765E+04 E0= -.14490765E+04  d E =-.144908E+04  mag=     1.0000
   1 F= -.14490770E+04 E0= -.14490770E+04  d E =-.571091E-25  mag=     1.0000

       N       E                     dE             d eps       ncg     rms          rms(c)
DAV:   1    -0.144907696781E+04   -0.14491E+04   -0.91347E-06   800   0.527E-03    0.531E-03
DAV:   2    -0.144907696781E+04   -0.86802E-08   -0.24388E-06   800   0.575E-03    0.330E-03
DAV:   3    -0.144907696793E+04   -0.11513E-06   -0.11168E-06   768   0.270E-03
   1 F= -.14490770E+04 E0= -.14490770E+04  d E =-.571091E-25  mag=     1.0000

  free  energy   TOTEN  =     -1449.07696793 eV
  energy  without entropy=    -1449.07696793  energy(sigma->0) =    -1449.07696793
```

It has 1 hole more than the nominal charges would give. It started from PET-MAD's structure, with the bonds round one or two ions bent to hold the extra charge, slightly shaken. In 23 steps F fell by 0.58 eV, E0 ended at −1449.0770 eV, and the largest force ended at 0.275 eV/Å. The cell's moment is 1.00 μB. The relaxation and the second sampling of k took 178 min of wall time on 16 CPU cores.

Its atoms are O 1 to 48, Na 49 to 54, P 55 to 56, V 57 to 59, Ge 60, As 61 to 62, Nb 63 to 66 and Cs 67 to 96. These are the relaxed atoms nearest to the defect, and any others that moved far or hold much spin, with the moments that VASP found in their spheres.

| Atom | From the defect (Å) | Offset x, y, z (Å) | Moved (Å) | Moment (μB) |
|---|---|---|---|---|
| Ge60 (the defect's) | 0.00 | 0.00 0.00 0.00 | 0.13 | −0.03 |
| O42 | 1.74 | −0.72 −0.69 1.43 | 0.13 | 0.00 |
| O35 | 1.75 | −0.72 −0.51 −1.51 | 0.08 | 0.00 |
| O15 | 1.81 | 1.81 0.02 0.03 | 0.25 | 0.41 |
| O8 | 1.82 | 0.07 1.82 −0.02 | 0.21 | 0.44 |
| Na51 | 3.06 | −1.67 1.68 −1.94 | 0.08 | 0.00 |
| Cs96 | 3.63 | −3.60 −0.45 0.12 | 0.02 | 0.00 |
| Cs76 | 3.64 | 2.03 −2.20 2.07 | 0.02 | 0.01 |
| Cs69 | 3.73 | −1.99 2.40 2.04 | 0.04 | 0.01 |
| Cs83 | 3.80 | 2.42 2.06 −2.09 | 0.07 | 0.00 |
| Cs71 | 3.81 | 2.19 −2.00 −2.40 | 0.02 | 0.00 |
| Na52 | 3.87 | −1.91 −2.37 2.39 | 0.04 | 0.00 |
| Na53 | 3.90 | −2.21 −1.68 −2.74 | 0.02 | 0.00 |
| Cs93 | 3.90 | 2.17 2.50 2.05 | 0.08 | 0.00 |

VASP's levels round the last filled one were these, in eV.

```
 spin component 1
 k-point     1 :       0.2300   -0.2300   -0.2500
  band No.  band energies     occupation
    346       0.4041      1.00000
    347       0.4348      1.00000
    348       0.4643      1.00000
    349       0.5168      1.00000
    350       0.5230      1.00000
    351       0.5628      1.00000
    352       4.6723      0.00000
    353       4.6924      0.00000
    354       4.7458      0.00000
    355       4.7635      0.00000
    356       4.7950      0.00000
    357       4.8506      0.00000
 spin component 2
 k-point     1 :       0.2300   -0.2300   -0.2500
  band No.  band energies     occupation
    345       0.4058      1.00000
    346       0.4357      1.00000
    347       0.4699      1.00000
    348       0.5175      1.00000
    349       0.5257      1.00000
    350       0.5638      1.00000
    351       1.2044      0.00000
    352       4.6738      0.00000
    353       4.6925      0.00000
    354       4.7460      0.00000
    355       4.7640      0.00000
    356       4.7951      0.00000
```

The mean potential at the atoms differs from the perfect cell's so that −0.010 eV is added to each, and the perfect cell's highest filled level, 0.553 eV, is taken away. The shares are from VASP's projections on the atoms.

| Spin | Band | Level (eV) | Filling | Atoms spanned | Largest shares |
|---|---|---|---|---|---|
| up | 351 | 0.00 | 1.00 | 4 | O4 34%, O9 31%, O25 17% |
| up | 352 | 4.11 | 0.00 | 2.7 | V57 59%, V58 14%, V59 8% |
| down | 350 | 0.00 | 1.00 | 4 | O4 34%, O9 31%, O25 17% |
| down | 351 | 0.64 | 0.00 | 2.4 | O8 48%, O15 44% |

E_defect − E_perfect = −1449.0770 − (−1454.6999) = 5.623 eV.

With the second sampling of k the same atoms gave this.

```
   1 F= -.14490927E+04 E0= -.14490927E+04  d E =-.647625E-56  mag=     1.0000
```

There the difference is −1449.0927 − (−1454.7149) = 5.622 eV. The error bar is √(0.001² + 0.013²), which is rounded to 0.01 eV.

Against the pure elements, with E_F = 0, E_f = 5.623 + (−13.814) − (−13.785) = 5.59 ± 0.01 eV. It becomes 5.59 + (−10.56) − (−5.49) = 0.53 eV when O-rich and 5.59 + (−4.91) − (0.00) = 0.69 eV when O-poor.

##### Charge −1

VASP printed this energy after each step of the relaxation, in eV, and then these last iterations.

```
   1 F= -.14476157E+04 E0= -.14476157E+04  d E =-.599854E-21
   1 F= -.14474265E+04 E0= -.14474265E+04  d E =-.144743E+04
   2 F= -.14479978E+04 E0= -.14479978E+04  d E =-.144800E+04
   3 F= -.14479702E+04 E0= -.14479702E+04  d E =-.144797E+04
   4 F= -.14480641E+04 E0= -.14480641E+04  d E =-.144806E+04
   5 F= -.14480390E+04 E0= -.14480390E+04  d E =-.144804E+04
   6 F= -.14480832E+04 E0= -.14480832E+04  d E =-.144808E+04
   7 F= -.14480735E+04 E0= -.14480735E+04  d E =-.144807E+04
   8 F= -.14480877E+04 E0= -.14480877E+04  d E =-.144809E+04
   9 F= -.14480844E+04 E0= -.14480844E+04  d E =-.144808E+04
  10 F= -.14480898E+04 E0= -.14480898E+04  d E =-.144809E+04
  11 F= -.14480872E+04 E0= -.14480872E+04  d E =-.144809E+04
  12 F= -.14480905E+04 E0= -.14480905E+04  d E =-.144809E+04
  13 F= -.14480887E+04 E0= -.14480887E+04  d E =-.144809E+04
  14 F= -.14480906E+04 E0= -.14480906E+04  d E =-.144809E+04
   1 F= -.14480891E+04 E0= -.14480891E+04  d E =-.798066E-36

       N       E                     dE             d eps       ncg     rms          rms(c)
...
DAV:   5    -0.144809963596E+04    0.10036E-01   -0.78240E-02   920   0.642E-01    0.461E-01
DAV:   6    -0.144809378247E+04    0.58535E-02   -0.38803E-02   952   0.459E-01    0.342E-01
DAV:   7    -0.144809098348E+04    0.27990E-02   -0.11162E-02   992   0.294E-01    0.141E-01
DAV:   8    -0.144808987143E+04    0.11120E-02   -0.60906E-03  1008   0.208E-01    0.117E-01
DAV:   9    -0.144808920031E+04    0.67112E-03   -0.20029E-03   888   0.140E-01    0.816E-02
DAV:  10    -0.144808912940E+04    0.70910E-04   -0.15576E-03   776   0.873E-02
   1 F= -.14480891E+04 E0= -.14480891E+04  d E =-.798066E-36

  free  energy   TOTEN  =     -1448.08912940 eV
  energy  without entropy=    -1448.08912940  energy(sigma->0) =    -1448.08912940
```

At this charge every ion could keep its nominal one. It started from the perfect crystal's positions, slightly shaken. In 16 steps F fell by 0.47 eV, E0 ended at −1448.0891 eV, and the largest force ended at 0.103 eV/Å. Its electrons are even in number, and this run had no unpaired spins. The relaxation and the second sampling of k took 72 min of wall time on 16 CPU cores.

Its atoms are O 1 to 48, Na 49 to 54, P 55 to 56, V 57 to 59, Ge 60, As 61 to 62, Nb 63 to 66 and Cs 67 to 96. These are the relaxed atoms nearest to the defect, and any others that moved far.

| Atom | From the defect (Å) | Offset x, y, z (Å) | Moved (Å) |
|---|---|---|---|
| Ge60 (the defect's) | 0.00 | 0.00 0.00 0.00 | 0.04 |
| O15 | 1.79 | 1.77 −0.26 0.02 | 0.11 |
| O35 | 1.79 | −0.79 −0.63 −1.48 | 0.05 |
| O42 | 1.79 | −0.78 −0.73 1.44 | 0.06 |
| O8 | 1.79 | −0.24 1.78 −0.05 | 0.06 |
| Na51 | 2.99 | −1.74 1.59 −1.83 | 0.10 |
| Cs83 | 3.55 | 2.22 1.95 −1.96 | 0.07 |
| Cs93 | 3.61 | 1.92 2.32 1.99 | 0.11 |
| Cs76 | 3.62 | 1.90 −2.26 2.10 | 0.04 |
| Cs96 | 3.64 | −3.60 −0.52 0.13 | 0.11 |
| Cs71 | 3.72 | 2.03 −2.04 −2.35 | 0.07 |
| Cs69 | 3.75 | −2.12 2.32 2.05 | 0.05 |
| Cs89 | 3.95 | −0.66 −3.87 −0.46 | 0.12 |
| Na52 | 3.95 | −2.00 −2.42 2.41 | 0.02 |

VASP's levels round the last filled one were these, in eV.

```
 k-point     1 :       0.2300   -0.2300   -0.2500
  band No.  band energies     occupation
    346       0.6471      2.00000
    347       0.7243      2.00000
    348       0.7866      2.00000
    349       1.0350      2.00000
    350       1.1080      2.00000
    351       1.1337      2.00000
    352       4.6595      0.00000
    353       4.6746      0.00000
    354       4.7122      0.00000
    355       4.7377      0.00000
    356       4.7601      0.00000
    357       4.7897      0.00000
```

The mean potential at the atoms differs from the perfect cell's so that −0.031 eV is added to each, and the perfect cell's highest filled level, 0.553 eV, is taken away. The shares are from VASP's projections on the atoms.

| Band | Level (eV) | Filling | Atoms spanned | Largest shares |
|---|---|---|---|---|
| 347 | 0.14 | 1.00 | 5.2 | O42 29%, O15 24%, O8 17% |
| 348 | 0.20 | 1.00 | 4.9 | O42 32%, O15 19%, O8 18% |
| 349 | 0.45 | 1.00 | 4 | O15 34%, O35 30%, O42 18% |
| 350 | 0.52 | 1.00 | 3.7 | O35 36%, O8 30%, O42 19% |
| 351 | 0.55 | 1.00 | 3.1 | O8 44%, O15 33%, O42 11% |
| 352 | 4.08 | 0.00 | 3.8 | V59 37%, V58 33%, V57 11% |

VASP's potentials at the atoms were these, in eV.

```
       1 -75.9686       2 -76.1584       3 -76.1965       4 -75.9784       5 -76.1303
       6 -76.1658       7 -76.1601       8 -74.7797       9 -76.0581      10 -76.1662
      11 -76.2226      12 -75.9869      13 -76.1284      14 -76.2735      15 -74.8476
      16 -76.1148      17 -76.2361      18 -76.1993      19 -76.1996      20 -76.1910
      21 -76.1132      22 -76.2751      23 -76.1926      24 -76.0642      25 -75.9682
      26 -76.1589      27 -76.2326      28 -75.9836      29 -76.1092      30 -76.2083
      31 -76.1816      32 -76.2139      33 -76.0640      34 -76.1663      35 -74.8856
      36 -75.9891      37 -76.1450      38 -76.2885      39 -76.1967      40 -76.1346
      41 -76.2254      42 -74.9556      43 -76.1919      44 -76.2400      45 -76.1067
      46 -76.3241      47 -76.2361      48 -76.0602      49 -50.9873      50 -50.7895
      51 -50.6128      52 -50.7795      53 -50.6300      54 -50.9856      55 -90.3259
      56 -90.3291      57 -56.6519      58 -56.6730      59 -56.6887      60 -36.8629
      61 -58.0688      62 -58.0502      63 -43.2947      64 -43.2165      65 -43.2819
      66 -43.2057      67 -54.4652      68 -54.0188      69 -53.7594      70 -54.4814
      71 -53.7929      72 -54.5713      73 -54.5429      74 -54.3992      75 -54.0887
      76 -53.6236      77 -54.4056      78 -54.6358      79 -54.5574      80 -54.4017
      81 -54.4447      82 -54.4880      83 -53.8264      84 -53.9433      85 -54.4676
      86 -53.9819      87 -54.5454      88 -54.5980      89 -54.4618      90 -54.1121
      91 -53.8108      92 -54.4227      93 -54.4376      94 -54.4493      95 -54.3469
      96 -54.4516
```

The point-charge model gives +0.191 eV for the images. Beyond 5.98 Å the 56 far atoms' potentials differ from the model's by −0.004 V, with a scatter of 0.021 V. So E_corr = 0.191 − (−1)(−0.004) = +0.187 eV.

E_defect − E_perfect = −1448.0891 − (−1454.6999) = 6.611 eV.

With the second sampling of k the same atoms gave this.

```
   1 F= -.14481057E+04 E0= -.14481057E+04  d E =-.255202E-56
```

There the difference is −1448.1057 − (−1454.7149) = 6.609 eV. The error bar is √(0.002² + 0.021² + 0.003²), which is rounded to 0.02 eV.

Against the pure elements, with E_F = 0, E_f = 6.611 + (0.187) + (−13.814) − (−13.785) + (−1)(−0.199) = 6.97 ± 0.02 eV. It becomes 6.97 + (−10.56) − (−5.49) = 1.90 eV when O-rich and 6.97 + (−4.91) − (0.00) = 2.06 eV when O-poor.

##### Its transition levels

Its lowest states cross where E_F = (5.59 − (5.16))/1 = 0.43 eV, from +1 to 0 and E_F = (6.97 − (5.59))/1 = 1.37 eV, from 0 to −1.

#### The Ca-on-Na substitute, on site Na3

##### Charge +1

VASP printed this energy after each step of the relaxation, in eV, and then these last iterations.

```
   1 F= -.14627171E+04 E0= -.14627171E+04  d E =-.461808E-12
   1 F= -.14627955E+04 E0= -.14627955E+04  d E =-.146280E+04
   2 F= -.14631310E+04 E0= -.14631310E+04  d E =-.146313E+04
   3 F= -.14630333E+04 E0= -.14630333E+04  d E =-.146303E+04
   4 F= -.14632095E+04 E0= -.14632095E+04  d E =-.146321E+04
   5 F= -.14631835E+04 E0= -.14631835E+04  d E =-.146318E+04
   6 F= -.14632258E+04 E0= -.14632258E+04  d E =-.146323E+04
   7 F= -.14632121E+04 E0= -.14632121E+04  d E =-.146321E+04
   8 F= -.14632290E+04 E0= -.14632290E+04  d E =-.146323E+04
   9 F= -.14632243E+04 E0= -.14632243E+04  d E =-.146322E+04
  10 F= -.14632307E+04 E0= -.14632307E+04  d E =-.146323E+04
  11 F= -.14632289E+04 E0= -.14632289E+04  d E =-.146323E+04
  12 F= -.14632311E+04 E0= -.14632311E+04  d E =-.146323E+04
  13 F= -.14632297E+04 E0= -.14632297E+04  d E =-.146323E+04
   1 F= -.14632313E+04 E0= -.14632313E+04  d E =-.866081E-35

       N       E                     dE             d eps       ncg     rms          rms(c)
...
DAV:   3    -0.146324083998E+04    0.41158E-01   -0.13512E-01  1016   0.920E-01    0.564E-01
DAV:   4    -0.146323430781E+04    0.65322E-02   -0.75364E-02  1128   0.638E-01    0.375E-01
DAV:   5    -0.146323291730E+04    0.13905E-02   -0.15149E-02   976   0.278E-01    0.231E-01
DAV:   6    -0.146323186993E+04    0.10474E-02   -0.48620E-03   864   0.174E-01    0.129E-01
DAV:   7    -0.146323139200E+04    0.47793E-03   -0.14140E-03   720   0.119E-01    0.727E-02
DAV:   8    -0.146323131551E+04    0.76493E-04   -0.12364E-03   656   0.912E-02
   1 F= -.14632313E+04 E0= -.14632313E+04  d E =-.866081E-35

  free  energy   TOTEN  =     -1463.23131551 eV
  energy  without entropy=    -1463.23131551  energy(sigma->0) =    -1463.23131551
```

At this charge every ion could keep its nominal one. It started from the perfect crystal's positions, slightly shaken. In 15 steps F fell by 0.51 eV, E0 ended at −1463.2313 eV, and the largest force ended at 0.043 eV/Å. Its electrons are even in number, and this run had no unpaired spins. The relaxation and the second sampling of k took 35 min of wall time on 16 CPU cores.

Its atoms are O 1 to 48, Na 49 to 53, P 54 to 55, Ca 56, V 57 to 60, As 61 to 62, Nb 63 to 66 and Cs 67 to 96. These are the relaxed atoms nearest to the defect, and any others that moved far.

| Atom | From the defect (Å) | Offset x, y, z (Å) | Moved (Å) |
|---|---|---|---|
| Ca56 (the defect's) | 0.00 | 0.00 0.00 0.00 | 0.02 |
| O29 | 2.24 | 1.18 1.15 −1.51 | 0.08 |
| O22 | 2.27 | −1.51 −1.12 −1.28 | 0.05 |
| O23 | 2.28 | −1.53 1.21 1.17 | 0.09 |
| O8 | 2.36 | 1.52 0.09 1.80 | 0.07 |
| O35 | 2.38 | 0.92 −2.15 0.44 | 0.16 |
| V57 | 3.04 | 1.77 −1.62 1.87 | 0.04 |
| Na52 | 3.58 | −0.50 −3.44 −0.85 | 0.04 |
| Cs95 | 3.61 | 1.52 −1.61 −2.85 | 0.16 |
| Cs73 | 3.61 | −1.67 2.36 −2.16 | 0.20 |
| Cs96 | 3.65 | −1.94 −2.25 2.12 | 0.16 |
| Cs74 | 3.83 | 1.47 3.23 1.45 | 0.17 |
| V58 | 3.87 | −2.12 2.81 1.60 | 0.06 |
| As62 | 3.94 | −2.30 −1.77 −2.66 | 0.03 |

VASP's levels round the last filled one were these, in eV.

```
 k-point     1 :       0.2300   -0.2300   -0.2500
  band No.  band energies     occupation
    350       0.4938      2.00000
    351       0.5150      2.00000
    352       0.5755      2.00000
    353       0.6026      2.00000
    354       0.6207      2.00000
    355       0.6467      2.00000
    356       4.3774      0.00000
    357       4.4237      0.00000
    358       4.5712      0.00000
    359       4.6162      0.00000
    360       4.7944      0.00000
    361       4.8131      0.00000
```

The mean potential at the atoms differs from the perfect cell's so that −0.028 eV is added to each, and the perfect cell's highest filled level, 0.553 eV, is taken away. The shares are from VASP's projections on the atoms.

| Band | Level (eV) | Filling | Atoms spanned | Largest shares |
|---|---|---|---|---|
| 355 | 0.07 | 1.00 | 5 | O28 29%, O33 28%, O1 17% |
| 356 | 3.80 | 0.00 | 1.6 | V57 78%, O8 6%, O35 6% |
| 357 | 3.84 | 0.00 | 1.9 | V57 71%, V58 8%, O15 5% |
| 358 | 3.99 | 0.00 | 1.6 | V58 78%, O20 5%, O3 5% |

VASP's potentials at the atoms were these, in eV.

```
       1 -75.8056       2 -76.0416       3 -76.3066       4 -75.8250       5 -75.9703
       6 -76.2913       7 -76.0359       8 -76.5842       9 -75.9073      10 -76.0004
      11 -76.1004      12 -75.8634      13 -75.9620      14 -76.2673      15 -76.4397
      16 -75.9450      17 -76.2175      18 -76.0720      19 -76.0940      20 -76.3256
      21 -75.9356      22 -76.6213      23 -76.4112      24 -75.8970      25 -75.8227
      26 -76.1877      27 -76.1064      28 -75.7997      29 -76.3497      30 -76.0850
      31 -76.1831      32 -76.0889      33 -75.8997      34 -76.1786      35 -76.5959
      36 -75.8368      37 -75.9537      38 -76.1232      39 -76.0765      40 -75.9498
      41 -76.1046      42 -76.4409      43 -76.2028      44 -76.1142      45 -75.9260
      46 -76.1814      47 -76.1074      48 -75.9101      49 -50.7939      50 -50.6707
      51 -50.8307      52 -50.7018      53 -50.8266      54 -90.1640      55 -90.1464
      56 -49.9743      57 -56.9473      58 -56.8124      59 -56.5420      60 -56.5627
      61 -57.9099      62 -58.1092      63 -43.1505      64 -43.0347      65 -43.3647
      66 -43.0404      67 -54.3057      68 -53.9139      69 -53.8349      70 -54.2785
      71 -53.8946      72 -54.4300      73 -54.6392      74 -54.4617      75 -53.8529
      76 -53.7481      77 -54.2350      78 -54.4828      79 -54.3586      80 -54.2906
      81 -54.5092      82 -54.3790      83 -53.9485      84 -53.7136      85 -54.3168
      86 -53.8401      87 -54.4291      88 -54.4887      89 -54.4236      90 -53.8691
      91 -53.6744      92 -54.2320      93 -54.5271      94 -54.3895      95 -54.4223
      96 -54.5346
```

The point-charge model gives +0.191 eV for the images. Beyond 5.98 Å the 53 far atoms' potentials differ from the model's by −0.029 V, with a scatter of 0.020 V. So E_corr = 0.191 − (+1)(−0.029) = +0.220 eV.

E_defect − E_perfect = −1463.2313 − (−1454.6999) = −8.531 eV.

With the second sampling of k the same atoms gave this.

```
   1 F= -.14632461E+04 E0= -.14632461E+04  d E =-.105218E-35
```

There the difference is −1463.2461 − (−1454.7149) = −8.531 eV. The error bar is √(0.000² + 0.020² + 0.001²), which is rounded to 0.02 eV.

Against the pure elements, with E_F = 0, E_f = −8.531 + (0.220) + (−3.278) − (−6.749) + (+1)(−0.199) = −5.04 ± 0.02 eV. It becomes −5.04 + (−2.91) − (−6.46) = −1.50 eV when O-rich and −5.04 + (−0.81) − (−3.46) = −2.38 eV when O-poor.

##### Charge 0

VASP printed this energy after each step of the relaxation, in eV, and then these last iterations.

```
   1 F= -.14576847E+04 E0= -.14576844E+04  d E =-.566264E-03  mag=     1.0014
   1 F= -.14575919E+04 E0= -.14575919E+04  d E =-.145759E+04  mag=     1.0000
   2 F= -.14586977E+04 E0= -.14586977E+04  d E =-.145870E+04  mag=     1.0000
   3 F= -.14586085E+04 E0= -.14586085E+04  d E =-.145861E+04  mag=     1.0000
   4 F= -.14588426E+04 E0= -.14588426E+04  d E =-.145884E+04  mag=     0.9978
   5 F= -.14587555E+04 E0= -.14587555E+04  d E =-.145876E+04  mag=     1.0005
   6 F= -.14588956E+04 E0= -.14588956E+04  d E =-.145890E+04  mag=     1.0013
   7 F= -.14588836E+04 E0= -.14588836E+04  d E =-.145888E+04  mag=     1.0001
   8 F= -.14589107E+04 E0= -.14589107E+04  d E =-.145891E+04  mag=     1.0000
   9 F= -.14589032E+04 E0= -.14589032E+04  d E =-.145890E+04  mag=     1.0002
  10 F= -.14589176E+04 E0= -.14589176E+04  d E =-.145892E+04  mag=     0.9999
  11 F= -.14589146E+04 E0= -.14589146E+04  d E =-.145891E+04  mag=     0.9996
  12 F= -.14589200E+04 E0= -.14589200E+04  d E =-.145892E+04  mag=     0.9993
  13 F= -.14589190E+04 E0= -.14589190E+04  d E =-.145892E+04  mag=     0.9998
  14 F= -.14589216E+04 E0= -.14589216E+04  d E =-.145892E+04  mag=     1.0002
   1 F= -.14589210E+04 E0= -.14589210E+04  d E =-.526684E-24  mag=     1.0000

       N       E                     dE             d eps       ncg     rms          rms(c)
...
DAV:   5    -0.145892490314E+04    0.41004E-02   -0.36715E-02  1992   0.451E-01    0.340E-01
DAV:   6    -0.145892245622E+04    0.24469E-02   -0.15549E-02  1888   0.273E-01    0.147E-01
DAV:   7    -0.145892162609E+04    0.83013E-03   -0.34700E-03  1936   0.163E-01    0.121E-01
DAV:   8    -0.145892128478E+04    0.34131E-03   -0.24999E-03  1616   0.125E-01    0.977E-02
DAV:   9    -0.145892104759E+04    0.23719E-03   -0.66207E-04  1056   0.831E-02    0.564E-02
DAV:  10    -0.145892095385E+04    0.93735E-04   -0.56102E-04  1000   0.709E-02
   1 F= -.14589210E+04 E0= -.14589210E+04  d E =-.526684E-24  mag=     1.0000

  free  energy   TOTEN  =     -1458.92095385 eV
  energy  without entropy=    -1458.92095385  energy(sigma->0) =    -1458.92095385
```

It has 1 electron more than the nominal charges would give. It started from PET-MAD's structure, with the bonds round one or two ions bent to hold the extra charge, slightly shaken. In 16 steps F fell by 1.24 eV, E0 ended at −1458.9209 eV, and the largest force ended at 0.086 eV/Å. The cell's moment is 1.00 μB. The relaxation and the second sampling of k took 85 min of wall time on 16 CPU cores.

Its atoms are O 1 to 48, Na 49 to 53, P 54 to 55, Ca 56, V 57 to 60, As 61 to 62, Nb 63 to 66 and Cs 67 to 96. These are the relaxed atoms nearest to the defect, and any others that moved far or hold much spin, with the moments that VASP found in their spheres.

| Atom | From the defect (Å) | Offset x, y, z (Å) | Moved (Å) | Moment (μB) |
|---|---|---|---|---|
| Ca56 (the defect's) | 0.00 | 0.00 0.00 0.00 | 0.05 | 0.01 |
| O35 | 2.27 | 0.78 −2.09 0.41 | 0.25 | 0.02 |
| O8 | 2.27 | 1.51 0.18 1.69 | 0.16 | 0.02 |
| O29 | 2.29 | 1.10 1.16 −1.64 | 0.10 | 0.00 |
| O23 | 2.33 | −1.61 1.24 1.14 | 0.09 | 0.00 |
| O22 | 2.34 | −1.60 −1.03 −1.35 | 0.15 | 0.00 |
| V57 | 3.06 | 1.76 −1.63 1.90 | 0.06 | 0.85 |
| Na52 | 3.54 | −0.56 −3.39 −0.85 | 0.02 | 0.00 |
| Cs95 | 3.56 | 1.44 −1.62 −2.83 | 0.13 | 0.00 |
| Cs73 | 3.62 | −1.74 2.37 −2.11 | 0.16 | 0.00 |
| Cs96 | 3.64 | −1.90 −2.26 2.12 | 0.17 | 0.00 |
| Cs74 | 3.76 | 1.41 3.18 1.42 | 0.12 | 0.00 |
| V58 | 3.92 | −2.20 2.83 1.59 | 0.05 | 0.00 |
| Cs69 | 3.99 | −0.32 0.69 3.92 | 0.06 | 0.00 |

VASP's levels round the last filled one were these, in eV.

```
 spin component 1
 k-point     1 :       0.2300   -0.2300   -0.2500
  band No.  band energies     occupation
    351       0.5536      1.00000
    352       0.5741      1.00000
    353       0.6104      1.00000
    354       0.7284      1.00000
    355       0.7546      1.00000
    356       4.2409      1.00000
    357       4.5730      0.00000
    358       4.5911      0.00000
    359       4.7354      0.00000
    360       4.7504      0.00000
    361       4.7773      0.00000
    362       4.8456      0.00000
 spin component 2
 k-point     1 :       0.2300   -0.2300   -0.2500
  band No.  band energies     occupation
    350       0.5267      1.00000
    351       0.5541      1.00000
    352       0.5747      1.00000
    353       0.6676      1.00000
    354       0.7064      1.00000
    355       0.7993      1.00000
    356       4.5810      0.00000
    357       4.5969      0.00000
    358       4.7375      0.00000
    359       4.7518      0.00000
    360       4.7801      0.00000
    361       4.8472      0.00000
```

The mean potential at the atoms differs from the perfect cell's so that −0.066 eV is added to each, and the perfect cell's highest filled level, 0.553 eV, is taken away. The shares are from VASP's projections on the atoms.

| Spin | Band | Level (eV) | Filling | Atoms spanned | Largest shares |
|---|---|---|---|---|---|
| up | 354 | 0.11 | 1.00 | 4.7 | O15 29%, O42 28%, O35 17% |
| up | 355 | 0.14 | 1.00 | 4.2 | O8 39%, O42 20%, O35 18% |
| up | 356 | 3.62 | 1.00 | 1.7 | V57 77%, O8 6%, O35 6% |
| up | 357 | 3.95 | 0.00 | 1.6 | V58 79%, O20 5%, O3 4% |
| up | 358 | 3.97 | 0.00 | 1.8 | V58 74%, O6 5%, O3 5% |
| down | 355 | 0.18 | 1.00 | 3.6 | O8 41%, O35 25%, O42 21% |
| down | 356 | 3.96 | 0.00 | 1.6 | V58 79%, O20 5%, O3 4% |
| down | 357 | 3.98 | 0.00 | 1.8 | V58 75%, O6 5%, O3 4% |

E_defect − E_perfect = −1458.9209 − (−1454.6999) = −4.221 eV.

With the second sampling of k the same atoms gave this.

```
   1 F= -.14589365E+04 E0= -.14589365E+04  d E =-.984244E-14  mag=     1.0000
```

There the difference is −1458.9365 − (−1454.7149) = −4.222 eV. The error bar is √(0.001² + 0.002²), which is rounded to 0.01 eV.

Against the pure elements, with E_F = 0, E_f = −4.221 + (−3.278) − (−6.749) = −0.75 ± 0.01 eV. It becomes −0.75 + (−2.91) − (−6.46) = 2.79 eV when O-rich and −0.75 + (−0.81) − (−3.46) = 1.91 eV when O-poor.

##### Charge −1, with two parallel spins

VASP printed this energy after each step of the relaxation, in eV, and then these last iterations.

```
   1 F= -.14541122E+04 E0= -.14541119E+04  d E =-.728523E-03  mag=     2.0000
   1 F= -.14540817E+04 E0= -.14540809E+04  d E =-.145408E+04  mag=     2.0000
   2 F= -.14542596E+04 E0= -.14542593E+04  d E =-.145426E+04  mag=     2.0000
   3 F= -.14541169E+04 E0= -.14541163E+04  d E =-.145412E+04  mag=     2.0000
   4 F= -.14542920E+04 E0= -.14542916E+04  d E =-.145429E+04  mag=     2.0000
   5 F= -.14541547E+04 E0= -.14541544E+04  d E =-.145415E+04  mag=     2.0000
   6 F= -.14542949E+04 E0= -.14542945E+04  d E =-.145429E+04  mag=     2.0000
   7 F= -.14542848E+04 E0= -.14542845E+04  d E =-.145428E+04  mag=     2.0000
   8 F= -.14542813E+04 E0= -.14542810E+04  d E =-.145428E+04  mag=     2.0000
   9 F= -.14542439E+04 E0= -.14542436E+04  d E =-.145424E+04  mag=     2.0000
  10 F= -.14543100E+04 E0= -.14543098E+04  d E =-.145431E+04  mag=     2.0000
  11 F= -.14542967E+04 E0= -.14542965E+04  d E =-.145430E+04  mag=     2.0000
  12 F= -.14538746E+04 E0= -.14538743E+04  d E =-.145387E+04  mag=     2.0000
  13 F= -.14542757E+04 E0= -.14542755E+04  d E =-.145428E+04  mag=     2.0000
  14 F= -.14543012E+04 E0= -.14543010E+04  d E =-.145430E+04  mag=     2.0000
  15 F= -.14542810E+04 E0= -.14542808E+04  d E =-.145428E+04  mag=     2.0000
  16 F= -.14543139E+04 E0= -.14543136E+04  d E =-.145431E+04  mag=     2.0000
  17 F= -.14542778E+04 E0= -.14542776E+04  d E =-.145428E+04  mag=     2.0000
   1 F= -.14543177E+04 E0= -.14543175E+04  d E =-.303971E-03  mag=     2.0000
   1 F= -.14542653E+04 E0= -.14542652E+04  d E =-.786845E-04  mag=     2.0000
   1 F= -.14543224E+04 E0= -.14543223E+04  d E =-.240771E-03  mag=     2.0000
   1 F= -.14543215E+04 E0= -.14543214E+04  d E =-.291055E-03  mag=     2.0000
   1 F= -.14543297E+04 E0= -.14543297E+04  d E =-.990951E-04  mag=     2.0000
   1 F= -.14543292E+04 E0= -.14543290E+04  d E =-.337011E-03  mag=     2.0000
   1 F= -.14543325E+04 E0= -.14543323E+04  d E =-.357161E-03  mag=     2.0000
   1 F= -.14543291E+04 E0= -.14543288E+04  d E =-.465150E-03  mag=     2.0000
   1 F= -.14543268E+04 E0= -.14543267E+04  d E =-.276757E-03  mag=     2.0000
   1 F= -.14543278E+04 E0= -.14543277E+04  d E =-.221463E-03  mag=     2.0000
   1 F= -.14543344E+04 E0= -.14543342E+04  d E =-.257656E-03  mag=     2.0000
   1 F= -.14543328E+04 E0= -.14543327E+04  d E =-.189396E-03  mag=     2.0000

       N       E                     dE             d eps       ncg     rms          rms(c)
DAV:   1    -0.145433279656E+04   -0.14543E+04   -0.13451E-03   832   0.712E-02    0.126E-01
DAV:   2    -0.145433281266E+04   -0.16099E-04   -0.24067E-04   784   0.567E-02    0.927E-02
DAV:   3    -0.145433281556E+04   -0.29030E-05   -0.90268E-05   784   0.309E-02
   1 F= -.14543328E+04 E0= -.14543327E+04  d E =-.189396E-03  mag=     2.0000

  free  energy   TOTEN  =     -1454.33281556 eV
  energy  without entropy=    -1454.33262617  energy(sigma->0) =    -1454.33272086
```

It has 2 electrons more than the nominal charges would give. It started from the neutral state's atoms. In 30 steps F fell by 0.22 eV, E0 ended at −1454.3327 eV, and the largest force ended at 0.167 eV/Å. The cell's moment was held at 2.00 μB. The relaxation and the second sampling of k took 317 min of wall time on 16 CPU cores.

Its atoms are O 1 to 48, Na 49 to 53, P 54 to 55, Ca 56, V 57 to 60, As 61 to 62, Nb 63 to 66 and Cs 67 to 96. These are the relaxed atoms nearest to the defect, and any others that moved far or hold much spin, with the moments that VASP found in their spheres.

| Atom | From the defect (Å) | Offset x, y, z (Å) | Moved (Å) | Moment (μB) |
|---|---|---|---|---|
| Ca56 (the defect's) | 0.00 | 0.00 0.00 0.00 | 0.01 | 0.01 |
| O23 | 2.27 | −1.57 1.18 1.14 | 0.10 | 0.00 |
| O35 | 2.29 | 0.77 −2.11 0.43 | 0.31 | 0.02 |
| O8 | 2.29 | 1.57 0.16 1.67 | 0.18 | 0.02 |
| O29 | 2.32 | 1.15 1.13 −1.67 | 0.13 | 0.00 |
| O22 | 2.35 | −1.52 −1.06 −1.44 | 0.21 | 0.00 |
| V57 | 3.08 | 1.79 −1.65 1.89 | 0.04 | 0.86 |
| Cs73 | 3.55 | −1.69 2.41 −1.98 | 0.19 | 0.00 |
| Cs95 | 3.57 | 1.49 −1.67 −2.78 | 0.12 | 0.00 |
| Na52 | 3.57 | −0.54 −3.43 −0.83 | 0.05 | 0.00 |
| Cs96 | 3.64 | −1.86 −2.27 2.14 | 0.18 | 0.00 |
| Cs74 | 3.72 | 1.34 3.17 1.41 | 0.14 | 0.00 |
| V58 | 3.94 | −2.21 2.82 1.63 | 0.04 | 0.79 |
| Cs69 | 3.95 | −0.28 0.70 3.88 | 0.09 | 0.00 |

VASP's levels round the last filled one were these, in eV.

```
 spin component 1
 k-point     1 :       0.2300   -0.2300   -0.2500
  band No.  band energies     occupation
    352       0.7113      1.00000
    353       0.7879      1.00000
    354       0.8168      1.00000
    355       0.8366      1.00000
    356       4.2273      1.00000
    357       4.6136      0.99788
    358       4.6945      0.00212
    359       4.7336      0.00000
    360       4.7637      0.00000
    361       4.8225      0.00000
    362       5.0440      0.00000
    363       5.1431      0.00000
 spin component 2
 k-point     1 :       0.2300   -0.2300   -0.2500
  band No.  band energies     occupation
    350       0.6466      1.00000
    351       0.6859      1.00000
    352       0.7517      1.00000
    353       0.7997      1.00000
    354       0.8113      1.00000
    355       0.8730      1.00000
    356       4.7702      0.00000
    357       4.8184      0.00000
    358       4.8658      0.00000
    359       4.9463      0.00000
    360       5.0479      0.00000
    361       5.3281      0.00000
```

The mean potential at the atoms differs from the perfect cell's so that −0.104 eV is added to each, and the perfect cell's highest filled level, 0.553 eV, is taken away. The shares are from VASP's projections on the atoms.

| Spin | Band | Level (eV) | Filling | Atoms spanned | Largest shares |
|---|---|---|---|---|---|
| up | 353 | 0.13 | 1.00 | 7.9 | O42 20%, O15 15%, O35 15% |
| up | 354 | 0.16 | 1.00 | 5 | O20 33%, O3 22%, O6 18% |
| up | 355 | 0.18 | 1.00 | 7.3 | O8 25%, O15 14%, O23 13% |
| up | 356 | 3.57 | 1.00 | 1.7 | V57 77%, O8 6%, O35 6% |
| up | 357 | 3.96 | 1.00 | 1.9 | V58 71%, V60 7%, O20 5% |
| up | 358 | 4.04 | 0.00 | 2.9 | V60 56%, V59 15%, V58 9% |
| down | 353 | 0.14 | 1.00 | 4 | O20 38%, O6 29%, O3 15% |
| down | 354 | 0.15 | 1.00 | 6.7 | O20 24%, O8 16%, O3 16% |
| down | 355 | 0.22 | 1.00 | 7.2 | O8 25%, O35 14%, O42 13% |
| down | 356 | 4.11 | 0.00 | 1.9 | V59 71%, V60 8%, O32 4% |

VASP's potentials at the atoms were these, in eV.

```
       1 -75.9569       2 -76.1449       3 -75.3242       4 -75.9728       5 -76.1013
       6 -75.2916       7 -76.1516       8 -75.1163       9 -76.0586      10 -76.1303
      11 -76.1523      12 -75.9707      13 -76.1346      14 -76.3436      15 -75.3008
      16 -76.0974      17 -76.2901      18 -76.1202      19 -76.2112      20 -75.0731
      21 -76.0997      22 -76.5493      23 -75.2742      24 -76.0426      25 -75.9692
      26 -76.2817      27 -76.1084      28 -75.9588      29 -76.3665      30 -76.0919
      31 -76.2780      32 -76.1409      33 -76.0398      34 -76.2692      35 -75.1909
      36 -75.9540      37 -76.1352      38 -76.2901      39 -76.1370      40 -76.1153
      41 -76.2478      42 -75.2893      43 -76.2717      44 -76.1156      45 -76.0969
      46 -76.3096      47 -76.1162      48 -76.0679      49 -50.8273      50 -50.6080
      51 -50.7534      52 -50.6025      53 -50.9513      54 -90.3181      55 -90.3039
      56 -49.2402      57 -54.8624      58 -54.8565      59 -56.5657      60 -56.4985
      61 -58.0682      62 -58.1756      63 -43.2688      64 -43.2039      65 -43.4433
      66 -43.1880      67 -54.4748      68 -53.8553      69 -53.6885      70 -54.4492
      71 -53.8039      72 -54.5170      73 -54.4098      74 -54.3217      75 -54.0613
      76 -53.6387      77 -54.3838      78 -54.5022      79 -54.5376      80 -54.4101
      81 -54.2924      82 -54.5439      83 -53.8363      84 -53.9037      85 -54.4714
      86 -53.9711      87 -54.5145      88 -54.5978      89 -54.3571      90 -54.1442
      91 -53.8201      92 -54.3670      93 -54.4821      94 -54.3971      95 -54.4855
      96 -54.4095
```

The point-charge model gives +0.191 eV for the images. Beyond 5.98 Å the 53 far atoms' potentials differ from the model's by −0.051 V, with a scatter of 0.067 V. So E_corr = 0.191 − (−1)(−0.051) = +0.140 eV.

E_defect − E_perfect = −1454.3327 − (−1454.6999) = 0.367 eV.

With the second sampling of k the same atoms gave this.

```
   1 F= -.14543457E+04 E0= -.14543450E+04  d E =-.149086E-02  mag=     2.0000
```

There the difference is −1454.3450 − (−1454.7149) = 0.370 eV. The error bar is √(0.003² + 0.067² + 0.008²), which is rounded to 0.07 eV.

Against the pure elements, with E_F = 0, E_f = 0.367 + (0.140) + (−3.278) − (−6.749) + (−1)(−0.199) = 4.18 ± 0.07 eV. It becomes 4.18 + (−2.91) − (−6.46) = 7.72 eV when O-rich and 4.18 + (−0.81) − (−3.46) = 6.83 eV when O-poor.

##### Charge −1, another start

VASP printed this energy after each step of the relaxation, in eV, and then these last iterations.

```
   1 F= -.14535883E+04 E0= -.14535839E+04  d E =-.868743E-02
   1 F= -.14536108E+04 E0= -.14536043E+04  d E =-.145361E+04
   2 F= -.14536383E+04 E0= -.14536309E+04  d E =-.145364E+04
   3 F= -.14535630E+04 E0= -.14535558E+04  d E =-.145356E+04
   4 F= -.14536751E+04 E0= -.14536676E+04  d E =-.145368E+04
   5 F= -.14535684E+04 E0= -.14535623E+04  d E =-.145357E+04
   6 F= -.14536950E+04 E0= -.14536882E+04  d E =-.145370E+04
   7 F= -.14536199E+04 E0= -.14536141E+04  d E =-.145362E+04
   8 F= -.14536964E+04 E0= -.14536900E+04  d E =-.145370E+04
   9 F= -.14536795E+04 E0= -.14536724E+04  d E =-.145368E+04
  10 F= -.14533909E+04 E0= -.14533824E+04  d E =-.145339E+04
  11 F= -.14536562E+04 E0= -.14536484E+04  d E =-.145366E+04
  12 F= -.14536695E+04 E0= -.14536622E+04  d E =-.145367E+04
  13 F= -.14536308E+04 E0= -.14536234E+04  d E =-.145363E+04
   1 F= -.14536427E+04 E0= -.14536350E+04  d E =-.153247E-01
   1 F= -.14537016E+04 E0= -.14536952E+04  d E =-.128113E-01

       N       E                     dE             d eps       ncg     rms          rms(c)
DAV:   1    -0.145370241075E+04   -0.14537E+04   -0.16168E-02   520   0.138E-01    0.808E-01
DAV:   2    -0.145370159799E+04    0.81275E-03   -0.28551E-03   416   0.994E-02    0.389E-01
DAV:   3    -0.145370155576E+04    0.42238E-04   -0.62427E-04   400   0.581E-02
   1 F= -.14537016E+04 E0= -.14536952E+04  d E =-.128113E-01

  free  energy   TOTEN  =     -1453.70155576 eV
  energy  without entropy=    -1453.68874441  energy(sigma->0) =    -1453.69515008
```

It started from the neutral state's atoms. In 16 steps F fell by 0.11 eV, E0 ended at −1453.6952 eV, and the largest force ended at 0.148 eV/Å. Its electrons are even in number, and this run had no unpaired spins. The relaxation and the second sampling of k took 172 min of wall time on 16 CPU cores.

Its atoms are O 1 to 48, Na 49 to 53, P 54 to 55, Ca 56, V 57 to 60, As 61 to 62, Nb 63 to 66 and Cs 67 to 96. These are the relaxed atoms nearest to the defect, and any others that moved far.

| Atom | From the defect (Å) | Offset x, y, z (Å) | Moved (Å) |
|---|---|---|---|
| Ca56 (the defect's) | 0.00 | 0.00 0.00 0.00 | 0.01 |
| O23 | 2.28 | −1.56 1.24 1.10 | 0.13 |
| O29 | 2.29 | 1.15 1.13 −1.63 | 0.10 |
| O8 | 2.31 | 1.53 0.13 1.73 | 0.11 |
| O22 | 2.32 | −1.53 −1.08 −1.36 | 0.14 |
| O35 | 2.32 | 0.85 −2.12 0.43 | 0.23 |
| V57 | 3.08 | 1.78 −1.64 1.90 | 0.06 |
| Na52 | 3.55 | −0.54 −3.41 −0.84 | 0.04 |
| Cs73 | 3.57 | −1.70 2.37 −2.05 | 0.14 |
| Cs95 | 3.58 | 1.48 −1.64 −2.82 | 0.13 |
| Cs96 | 3.65 | −1.90 −2.27 2.13 | 0.17 |
| Cs74 | 3.79 | 1.42 3.21 1.43 | 0.15 |
| V58 | 3.93 | −2.19 2.83 1.61 | 0.03 |
| Cs69 | 3.98 | −0.32 0.69 3.91 | 0.04 |

VASP's levels round the last filled one were these, in eV.

```
 k-point     1 :       0.2300   -0.2300   -0.2500
  band No.  band energies     occupation
    351       0.4633      2.00000
    352       0.4921      2.00000
    353       0.5019      2.00000
    354       0.5179      2.00000
    355       0.5232      2.00000
    356       4.9158      1.71273
    357       4.9459      0.28727
    358       5.0073      0.00000
    359       5.0140      0.00000
    360       5.0416      0.00000
    361       5.0510      0.00000
    362       5.0958      0.00000
```

The mean potential at the atoms differs from the perfect cell's so that −0.083 eV is added to each, and the perfect cell's highest filled level, 0.553 eV, is taken away. The shares are from VASP's projections on the atoms.

| Band | Level (eV) | Filling | Atoms spanned | Largest shares |
|---|---|---|---|---|
| 356 | 4.28 | 0.86 | 5.3 | V57 37%, V58 17%, V59 10% |
| 357 | 4.31 | 0.14 | 5 | V60 29%, V58 27%, V59 19% |

The orbital that holds the electron, or part of it, spans 5.3 atoms and lies near the conduction band's edge, so the electron has gone to the band. Another start for this charge left no carrier in a band, and that one counts as the defect's own state. Its cell's energy is 0.64 eV lower than this.

##### Its transition levels

Its lowest states cross where E_F = (−0.75 − (−5.04))/1 = 4.29 eV, from +1 to 0 and E_F = (4.18 − (−0.75))/1 = 4.93 eV, from 0 to −1.

#### The Si-on-P substitute, on site P1

##### Charge +1, with two parallel spins

VASP printed this energy after each step of the relaxation, in eV, and then these last iterations.

```
   1 F= -.14528325E+04 E0= -.14528269E+04  d E =-.111311E-01  mag=     2.0000
   1 F= -.14527955E+04 E0= -.14527901E+04  d E =-.145280E+04  mag=     2.0000
   2 F= -.14528766E+04 E0= -.14528710E+04  d E =-.145288E+04  mag=     2.0000
   3 F= -.14527762E+04 E0= -.14527707E+04  d E =-.145278E+04  mag=     2.0000
   4 F= -.14528810E+04 E0= -.14528756E+04  d E =-.145288E+04  mag=     2.0000
   5 F= -.14527373E+04 E0= -.14527318E+04  d E =-.145274E+04  mag=     2.0000
   6 F= -.14528673E+04 E0= -.14528618E+04  d E =-.145287E+04  mag=     2.0000
   7 F= -.14528407E+04 E0= -.14528353E+04  d E =-.145284E+04  mag=     2.0000
   8 F= -.14528893E+04 E0= -.14528839E+04  d E =-.145289E+04  mag=     2.0000
   9 F= -.14528629E+04 E0= -.14528575E+04  d E =-.145286E+04  mag=     2.0000
  10 F= -.14528899E+04 E0= -.14528845E+04  d E =-.145289E+04  mag=     2.0000
  11 F= -.14528542E+04 E0= -.14528488E+04  d E =-.145285E+04  mag=     2.0000
  12 F= -.14528901E+04 E0= -.14528847E+04  d E =-.145289E+04  mag=     2.0000
  13 F= -.14528426E+04 E0= -.14528373E+04  d E =-.145284E+04  mag=     2.0000
  14 F= -.14528890E+04 E0= -.14528836E+04  d E =-.145289E+04  mag=     2.0000
  15 F= -.14528498E+04 E0= -.14528443E+04  d E =-.145285E+04  mag=     2.0000
   1 F= -.14528908E+04 E0= -.14528854E+04  d E =-.108914E-01  mag=     2.0000

       N       E                     dE             d eps       ncg     rms          rms(c)
DAV:   1    -0.145289668376E+04   -0.14529E+04   -0.55807E-03  1016   0.125E-01    0.255E+00
DAV:   2    -0.145289333258E+04    0.33512E-02   -0.65335E-03  1040   0.160E-01    0.225E+00
DAV:   3    -0.145289051710E+04    0.28155E-02   -0.75620E-04   768   0.841E-02    0.108E+00
DAV:   4    -0.145289080871E+04   -0.29162E-03   -0.18956E-03   880   0.870E-02
   1 F= -.14528908E+04 E0= -.14528854E+04  d E =-.108914E-01  mag=     2.0000

  free  energy   TOTEN  =     -1452.89080871 eV
  energy  without entropy=    -1452.87991736  energy(sigma->0) =    -1452.88536304
```

It has 2 holes more than the nominal charges would give. It started from the neutral state's atoms. In 17 steps F fell by 0.06 eV, E0 ended at −1452.8854 eV, and the largest force ended at 0.351 eV/Å. The cell's moment was held at 2.00 μB. The relaxation and the second sampling of k took 157 min of wall time on 16 CPU cores.

Its atoms are O 1 to 48, Na 49 to 54, Si 55, P 56, V 57 to 60, As 61 to 62, Nb 63 to 66 and Cs 67 to 96. These are the relaxed atoms nearest to the defect, and any others that moved far or hold much spin, with the moments that VASP found in their spheres.

| Atom | From the defect (Å) | Offset x, y, z (Å) | Moved (Å) | Moment (μB) |
|---|---|---|---|---|
| Si55 (the defect's) | 0.00 | 0.00 0.00 0.00 | 0.06 | −0.03 |
| O25 | 1.62 | 1.59 0.05 0.29 | 0.16 | 0.21 |
| O12 | 1.62 | −0.24 0.04 −1.60 | 0.08 | 0.20 |
| O4 | 1.64 | −0.71 −1.29 0.72 | 0.18 | 0.42 |
| O9 | 1.64 | −0.85 1.19 0.74 | 0.12 | 0.39 |
| Na49 | 3.07 | −1.80 1.78 −1.75 | 0.10 | 0.00 |
| Cs91 | 3.57 | 2.25 1.92 −2.00 | 0.08 | 0.00 |
| Cs90 | 3.62 | 1.90 −2.17 2.19 | 0.06 | 0.00 |
| Cs93 | 3.64 | 2.07 −2.13 −2.10 | 0.12 | 0.00 |
| Cs69 | 3.69 | −2.17 −2.22 −1.99 | 0.04 | 0.00 |
| Cs77 | 3.89 | 1.95 2.03 2.69 | 0.04 | 0.00 |
| Cs72 | 3.91 | −3.88 0.22 0.43 | 0.02 | 0.00 |
| Cs79 | 4.15 | −0.46 4.10 0.37 | 0.01 | 0.01 |
| Cs67 | 4.37 | −2.07 1.84 3.38 | 0.10 | 0.00 |
| O1 | 6.99 | −6.98 0.09 0.34 | 0.03 | 0.11 |
| O28 | 7.43 | −0.37 7.40 0.58 | 0.03 | 0.11 |

VASP's levels round the last filled one were these, in eV.

```
 spin component 1
 k-point     1 :       0.2300   -0.2300   -0.2500
  band No.  band energies     occupation
    349       0.1412      1.00000
    350       0.1651      1.00000
    351       0.1761      1.00000
    352       0.1904      1.00000
    353       0.1933      1.00000
    354       0.2120      1.00000
    355       4.6638      0.00000
    356       4.6931      0.00000
    357       4.7335      0.00000
    358       4.7555      0.00000
    359       4.7683      0.00000
    360       4.7848      0.00000
 spin component 2
 k-point     1 :       0.2300   -0.2300   -0.2500
  band No.  band energies     occupation
    347       0.1856      1.00000
    348       0.2045      1.00000
    349       0.2100      1.00000
    350       0.2331      1.00000
    351       0.2489      1.00000
    352       0.3221      0.60491
    353       0.3296      0.39509
    354       0.6912      0.00000
    355       4.6617      0.00000
    356       4.6920      0.00000
    357       4.7327      0.00000
    358       4.7549      0.00000
```

The mean potential at the atoms differs from the perfect cell's so that +0.037 eV is added to each, and the perfect cell's highest filled level, 0.553 eV, is taken away. The shares are from VASP's projections on the atoms.

| Spin | Band | Level (eV) | Filling | Atoms spanned | Largest shares |
|---|---|---|---|---|---|
| up | 354 | −0.30 | 1.00 | 15.6 | O30 15%, O47 12%, O27 8% |
| up | 355 | 4.15 | 0.00 | 5.2 | V58 33%, V59 21%, V57 14% |
| down | 352 | −0.19 | 0.60 | 6.2 | O1 27%, O28 26%, O33 11% |
| down | 353 | −0.19 | 0.40 | 5.8 | O25 30%, O12 26%, O4 7% |
| down | 354 | 0.17 | 0.00 | 2.7 | O9 43%, O4 42%, O12 6% |

Some of these orbitals are only partly filled, so a further distortion or another spin state could lower the energy.

VASP's potentials at the atoms were these, in eV.

```
       1 -76.5659       2 -76.0456       3 -76.2732       4 -77.1676       5 -76.0038
       6 -76.2210       7 -76.0577       8 -76.1702       9 -77.1300      10 -76.0499
      11 -76.1996      12 -76.3923      13 -76.0337      14 -76.2148      15 -76.1609
      16 -76.0231      17 -76.1505      18 -76.2088      19 -76.1043      20 -76.2099
      21 -76.0166      22 -76.2295      23 -76.2442      24 -75.9714      25 -76.4597
      26 -76.0392      27 -76.1895      28 -76.5562      29 -75.9979      30 -76.1492
      31 -76.0457      32 -76.2100      33 -76.4173      34 -76.0635      35 -76.1514
      36 -76.2657      37 -76.0312      38 -76.2196      39 -76.2190      40 -76.0250
      41 -76.1694      42 -76.1567      43 -76.0981      44 -76.1668      45 -76.0268
      46 -76.2324      47 -76.1680      48 -75.9573      49 -50.9800      50 -50.6496
      51 -50.8668      52 -50.8965      53 -50.6641      54 -50.8630      55 -89.5110
      56 -90.6275      57 -56.6074      58 -56.6823      59 -56.6435      60 -56.6257
      61 -57.9641      62 -57.9555      63 -43.1629      64 -43.1081      65 -43.1605
      66 -43.1170      67 -54.3323      68 -53.9300      69 -53.9292      70 -54.3009
      71 -53.8610      72 -54.5043      73 -54.4416      74 -54.3356      75 -54.0662
      76 -53.7822      77 -54.3480      78 -54.5763      79 -54.6011      80 -54.3192
      81 -54.5278      82 -54.3570      83 -53.9125      84 -53.8341      85 -54.3724
      86 -53.8325      87 -54.4076      88 -54.4383      89 -54.4311      90 -54.0981
      91 -53.7609      92 -54.3291      93 -54.5558      94 -54.5373      95 -54.3153
      96 -54.5135
```

The point-charge model gives +0.191 eV for the images. Beyond 5.98 Å the 56 far atoms' potentials differ from the model's by +0.076 V, with a scatter of 0.157 V. So E_corr = 0.191 − (+1)(0.076) = +0.116 eV.

E_defect − E_perfect = −1452.8854 − (−1454.6999) = 1.815 eV.

With the second sampling of k the same atoms gave this.

```
   1 F= -.14529206E+04 E0= -.14529151E+04  d E =-.110284E-01  mag=     2.0000
```

There the difference is −1452.9151 − (−1454.7149) = 1.800 eV. The error bar is √(0.015² + 0.157² + 0.006²), which is rounded to 0.16 eV.

Against the pure elements, with E_F = 0, E_f = 1.815 + (0.116) + (−8.894) − (−8.703) + (+1)(−0.199) = 1.54 ± 0.16 eV. It becomes 1.54 + (−10.89) − (−8.96) = −0.39 eV when O-rich and 1.54 + (−5.24) − (−2.98) = −0.72 eV when O-poor.

##### Charge +1, another start

VASP printed this energy after each step of the relaxation, in eV, and then these last iterations.

```
   1 F= -.14523883E+04 E0= -.14523755E+04  d E =-.256524E-01
   1 F= -.14524519E+04 E0= -.14524381E+04  d E =-.145245E+04
   2 F= -.14524857E+04 E0= -.14524716E+04  d E =-.145249E+04
   3 F= -.14524890E+04 E0= -.14524753E+04  d E =-.145249E+04
   4 F= -.14525010E+04 E0= -.14524868E+04  d E =-.145250E+04
   5 F= -.14525021E+04 E0= -.14524868E+04  d E =-.145250E+04
   6 F= -.14524826E+04 E0= -.14524676E+04  d E =-.145248E+04
   7 F= -.14524933E+04 E0= -.14524788E+04  d E =-.145249E+04
   8 F= -.14524995E+04 E0= -.14524851E+04  d E =-.145250E+04
   9 F= -.14525055E+04 E0= -.14524909E+04  d E =-.145251E+04
  10 F= -.14525026E+04 E0= -.14524881E+04  d E =-.145250E+04
  11 F= -.14525073E+04 E0= -.14524924E+04  d E =-.145251E+04
  12 F= -.14525045E+04 E0= -.14524899E+04  d E =-.145250E+04
   1 F= -.14525077E+04 E0= -.14524931E+04  d E =-.291875E-01

       N       E                     dE             d eps       ncg     rms          rms(c)
...
DAV:  14    -0.145250735613E+04    0.52481E-02   -0.29106E-02   800   0.279E-01    0.103E+00
DAV:  15    -0.145250861183E+04   -0.12557E-02   -0.97034E-03   800   0.213E-01    0.102E+00
DAV:  16    -0.145250923343E+04   -0.62160E-03   -0.39228E-03   832   0.159E-01    0.824E-01
DAV:  17    -0.145250918067E+04    0.52758E-04   -0.47921E-03   696   0.127E-01    0.102E+00
DAV:  18    -0.145250763851E+04    0.15422E-02   -0.37962E-03   712   0.106E-01    0.521E-01
DAV:  19    -0.145250770856E+04   -0.70054E-04   -0.17026E-03   568   0.875E-02
   1 F= -.14525077E+04 E0= -.14524931E+04  d E =-.291875E-01

  free  energy   TOTEN  =     -1452.50770856 eV
  energy  without entropy=    -1452.47852106  energy(sigma->0) =    -1452.49311481
```

It has 2 holes more than the nominal charges would give. It started from the neutral state's atoms. In 14 steps F fell by 0.12 eV, E0 ended at −1452.4931 eV, and the largest force ended at 0.062 eV/Å. Its electrons are even in number, and this run had no unpaired spins. The relaxation and the second sampling of k took 97 min of wall time on 16 CPU cores.

Its atoms are O 1 to 48, Na 49 to 54, Si 55, P 56, V 57 to 60, As 61 to 62, Nb 63 to 66 and Cs 67 to 96. These are the relaxed atoms nearest to the defect, and any others that moved far.

| Atom | From the defect (Å) | Offset x, y, z (Å) | Moved (Å) |
|---|---|---|---|
| Si55 (the defect's) | 0.00 | 0.00 0.00 0.00 | 0.02 |
| O9 | 1.63 | −0.80 1.26 0.65 | 0.09 |
| O4 | 1.63 | −0.60 −1.39 0.60 | 0.10 |
| O25 | 1.63 | 1.60 0.08 0.30 | 0.10 |
| O12 | 1.64 | −0.20 0.04 −1.63 | 0.07 |
| Na49 | 3.03 | −1.72 1.80 −1.73 | 0.04 |
| Cs91 | 3.59 | 2.26 1.93 −2.01 | 0.02 |
| Cs90 | 3.61 | 1.94 −2.15 2.15 | 0.05 |
| Cs93 | 3.61 | 2.06 −2.11 −2.08 | 0.03 |
| Cs69 | 3.65 | −2.10 −2.20 −2.02 | 0.03 |
| Cs72 | 3.83 | −3.80 0.24 0.39 | 0.02 |
| Cs77 | 3.87 | 1.99 2.04 2.62 | 0.01 |
| Cs79 | 4.16 | −0.41 4.13 0.33 | 0.01 |
| Cs67 | 4.25 | −1.97 1.84 3.29 | 0.04 |

VASP's levels round the last filled one were these, in eV.

```
 k-point     1 :       0.2300   -0.2300   -0.2500
  band No.  band energies     occupation
    348       0.1359      2.00000
    349       0.1471      1.99999
    350       0.1765      1.98609
    351       0.1870      1.91363
    352       0.1906      1.85650
    353       0.2076      1.20642
    354       0.2106      1.03736
    355       4.6131      0.00000
    356       4.6479      0.00000
    357       4.6876      0.00000
    358       4.7042      0.00000
    359       4.7165      0.00000
```

The mean potential at the atoms differs from the perfect cell's so that +0.044 eV is added to each, and the perfect cell's highest filled level, 0.553 eV, is taken away. The shares are from VASP's projections on the atoms.

| Band | Level (eV) | Filling | Atoms spanned | Largest shares |
|---|---|---|---|---|
| 353 | −0.30 | 0.60 | 11.6 | O12 20%, O25 15%, O4 12% |
| 354 | −0.30 | 0.52 | 10.3 | O4 18%, O9 17%, O25 15% |

Some of these orbitals are only partly filled, so a further distortion or another spin state could lower the energy.

VASP's potentials at the atoms were these, in eV.

```
       1 -76.4075       2 -76.0717       3 -76.3270       4 -76.3712       5 -76.0261
       6 -76.2918       7 -76.0667       8 -76.2718       9 -76.1913      10 -76.0692
      11 -76.2467      12 -76.1737      13 -76.0639      14 -76.3236      15 -76.2417
      16 -76.0706      17 -76.2783      18 -76.2689      19 -76.1708      20 -76.2551
      21 -76.1238      22 -76.3232      23 -76.2985      24 -76.0336      25 -76.2661
      26 -76.0742      27 -76.2647      28 -76.4560      29 -76.0432      30 -76.2469
      31 -76.0716      32 -76.2982      33 -76.4059      34 -76.0950      35 -76.2248
      36 -76.3564      37 -76.0712      38 -76.2678      39 -76.2784      40 -76.0746
      41 -76.2256      42 -76.2469      43 -76.1890      44 -76.2179      45 -76.1010
      46 -76.2939      47 -76.2554      48 -76.0453      49 -50.9043      50 -50.6971
      51 -50.8979      52 -50.9369      53 -50.6789      54 -50.8729      55 -89.0777
      56 -90.6031      57 -56.6719      58 -56.7229      59 -56.6946      60 -56.6881
      61 -58.0074      62 -58.0373      63 -43.1816      64 -43.1631      65 -43.1909
      66 -43.1517      67 -54.3098      68 -53.9662      69 -53.8673      70 -54.3060
      71 -53.8728      72 -54.4865      73 -54.4947      74 -54.3790      75 -54.0347
      76 -53.8043      77 -54.3016      78 -54.5817      79 -54.4635      80 -54.3177
      81 -54.5417      82 -54.3894      83 -53.9509      84 -53.8901      85 -54.3766
      86 -53.8718      87 -54.4400      88 -54.4747      89 -54.4461      90 -54.0375
      91 -53.7856      92 -54.3149      93 -54.5501      94 -54.4405      95 -54.3272
      96 -54.5385
```

The point-charge model gives +0.191 eV for the images. Beyond 5.98 Å the 59 far atoms' potentials differ from the model's by +0.107 V, with a scatter of 0.132 V. So E_corr = 0.191 − (+1)(0.107) = +0.084 eV.

E_defect − E_perfect = −1452.4931 − (−1454.6999) = 2.207 eV.

With the second sampling of k the same atoms gave this.

```
   1 F= -.14525444E+04 E0= -.14525299E+04  d E =-.289127E-01
```

There the difference is −1452.5299 − (−1454.7149) = 2.185 eV. The error bar is √(0.022² + 0.132² + 0.001²), which is rounded to 0.14 eV.

Against the pure elements, with E_F = 0, E_f = 2.207 + (0.084) + (−8.894) − (−8.703) + (+1)(−0.199) = 1.90 ± 0.14 eV. It becomes 1.90 + (−10.89) − (−8.96) = −0.03 eV when O-rich and 1.90 + (−5.24) − (−2.98) = −0.36 eV when O-poor. The first start shown for this charge has a formation energy lower by 0.361 eV, and that one counts.

##### Charge 0

VASP printed this energy after each step of the relaxation, in eV, and then these last iterations.

```
   1 F= -.14518542E+04 E0= -.14518539E+04  d E =-.595913E-03  mag=     0.9958
   1 F= -.14520869E+04 E0= -.14520869E+04  d E =-.145209E+04  mag=     1.0006
   2 F= -.14523462E+04 E0= -.14523462E+04  d E =-.145235E+04  mag=     0.9993
   3 F= -.14523262E+04 E0= -.14523262E+04  d E =-.145233E+04  mag=     0.9995
   4 F= -.14524159E+04 E0= -.14524159E+04  d E =-.145242E+04  mag=     0.9998
   5 F= -.14524006E+04 E0= -.14524006E+04  d E =-.145240E+04  mag=     0.9994
   6 F= -.14524514E+04 E0= -.14524514E+04  d E =-.145245E+04  mag=     1.0000
   7 F= -.14524384E+04 E0= -.14524384E+04  d E =-.145244E+04  mag=     1.0003
   8 F= -.14524667E+04 E0= -.14524667E+04  d E =-.145247E+04  mag=     0.9999
   9 F= -.14524561E+04 E0= -.14524561E+04  d E =-.145246E+04  mag=     1.0000
  10 F= -.14524718E+04 E0= -.14524718E+04  d E =-.145247E+04  mag=     1.0003
  11 F= -.14524676E+04 E0= -.14524676E+04  d E =-.145247E+04  mag=     0.9998
  12 F= -.14524733E+04 E0= -.14524733E+04  d E =-.145247E+04  mag=     0.9997
  13 F= -.14524714E+04 E0= -.14524714E+04  d E =-.145247E+04  mag=     1.0002
  14 F= -.14524742E+04 E0= -.14524742E+04  d E =-.145247E+04  mag=     1.0001
  15 F= -.14524731E+04 E0= -.14524731E+04  d E =-.145247E+04  mag=     1.0001
  16 F= -.14524746E+04 E0= -.14524746E+04  d E =-.145247E+04  mag=     0.9998
  17 F= -.14524737E+04 E0= -.14524737E+04  d E =-.145247E+04  mag=     1.0000
   1 F= -.14524747E+04 E0= -.14524747E+04  d E =-.748587E-13  mag=     1.0000

       N       E                     dE             d eps       ncg     rms          rms(c)
...
DAV:   4    -0.145247880882E+04    0.53397E-02   -0.69496E-02  2256   0.579E-01    0.361E-01
DAV:   5    -0.145247704062E+04    0.17682E-02   -0.13518E-02  1976   0.269E-01    0.229E-01
DAV:   6    -0.145247595290E+04    0.10877E-02   -0.60209E-03  1712   0.184E-01    0.129E-01
DAV:   7    -0.145247532440E+04    0.62849E-03   -0.19721E-03  1584   0.137E-01    0.996E-02
DAV:   8    -0.145247492249E+04    0.40191E-03   -0.15274E-03  1456   0.115E-01    0.501E-02
DAV:   9    -0.145247473425E+04    0.18824E-03   -0.64915E-04  1064   0.844E-02
   1 F= -.14524747E+04 E0= -.14524747E+04  d E =-.748587E-13  mag=     1.0000

  free  energy   TOTEN  =     -1452.47473425 eV
  energy  without entropy=    -1452.47473425  energy(sigma->0) =    -1452.47473425
```

It has 1 hole more than the nominal charges would give. It started from PET-MAD's structure, with the bonds round one or two ions bent to hold the extra charge, slightly shaken. In 19 steps F fell by 0.62 eV, E0 ended at −1452.4747 eV, and the largest force ended at 0.038 eV/Å. The cell's moment is 1.00 μB. The relaxation and the second sampling of k took 60 min of wall time on 16 CPU cores.

Its atoms are O 1 to 48, Na 49 to 54, Si 55, P 56, V 57 to 60, As 61 to 62, Nb 63 to 66 and Cs 67 to 96. These are the relaxed atoms nearest to the defect, and any others that moved far or hold much spin, with the moments that VASP found in their spheres.

| Atom | From the defect (Å) | Offset x, y, z (Å) | Moved (Å) | Moment (μB) |
|---|---|---|---|---|
| Si55 (the defect's) | 0.00 | 0.00 0.00 0.00 | 0.09 | −0.02 |
| O25 | 1.61 | 1.57 0.06 0.35 | 0.15 | 0.07 |
| O12 | 1.62 | −0.26 0.02 −1.60 | 0.08 | 0.06 |
| O9 | 1.65 | −0.87 1.19 0.73 | 0.11 | 0.35 |
| O4 | 1.65 | −0.73 −1.30 0.72 | 0.17 | 0.39 |
| Na49 | 3.05 | −1.82 1.75 −1.71 | 0.06 | 0.00 |
| Cs91 | 3.50 | 2.18 1.90 −1.99 | 0.03 | 0.00 |
| Cs93 | 3.57 | 2.01 −2.11 −2.07 | 0.08 | 0.00 |
| Cs90 | 3.60 | 1.86 −2.17 2.19 | 0.06 | 0.00 |
| Cs69 | 3.67 | −2.18 −2.19 −1.99 | 0.02 | 0.00 |
| Cs77 | 3.83 | 1.91 1.99 2.66 | 0.03 | 0.00 |
| Cs72 | 3.95 | −3.92 0.21 0.43 | 0.02 | 0.00 |
| Cs79 | 4.15 | −0.50 4.10 0.35 | 0.01 | 0.01 |
| Cs67 | 4.34 | −2.09 1.81 3.34 | 0.06 | 0.00 |

VASP's levels round the last filled one were these, in eV.

```
 spin component 1
 k-point     1 :       0.2300   -0.2300   -0.2500
  band No.  band energies     occupation
    349       0.1917      1.00000
    350       0.2189      1.00000
    351       0.4002      1.00000
    352       0.4838      1.00000
    353       0.4912      1.00000
    354       0.5188      1.00000
    355       4.6535      0.00000
    356       4.6877      0.00000
    357       4.7335      0.00000
    358       4.7407      0.00000
    359       4.7598      0.00000
    360       4.7694      0.00000
 spin component 2
 k-point     1 :       0.2300   -0.2300   -0.2500
  band No.  band energies     occupation
    348       0.2042      1.00000
    349       0.3997      1.00000
    350       0.4299      1.00000
    351       0.4850      1.00000
    352       0.5208      1.00000
    353       0.5814      1.00000
    354       1.0366      0.00000
    355       4.6537      0.00000
    356       4.6879      0.00000
    357       4.7337      0.00000
    358       4.7409      0.00000
    359       4.7598      0.00000
```

The mean potential at the atoms differs from the perfect cell's so that +0.004 eV is added to each, and the perfect cell's highest filled level, 0.553 eV, is taken away. The shares are from VASP's projections on the atoms.

| Spin | Band | Level (eV) | Filling | Atoms spanned | Largest shares |
|---|---|---|---|---|---|
| up | 354 | −0.03 | 1.00 | 3.7 | O28 35%, O33 33%, O1 20% |
| up | 355 | 4.10 | 0.00 | 5.9 | V58 24%, V60 20%, V57 20% |
| down | 353 | 0.03 | 1.00 | 3.1 | O25 42%, O12 37%, O4 10% |
| down | 354 | 0.49 | 0.00 | 2.9 | O4 43%, O9 39%, O25 8% |

E_defect − E_perfect = −1452.4747 − (−1454.6999) = 2.225 eV.

With the second sampling of k the same atoms gave this.

```
   1 F= -.14524989E+04 E0= -.14524989E+04  d E =-.105662E-26  mag=     1.0000
```

There the difference is −1452.4989 − (−1454.7149) = 2.216 eV. The error bar is √(0.009² + 0.002²), which is rounded to 0.01 eV.

Against the pure elements, with E_F = 0, E_f = 2.225 + (−8.894) − (−8.703) = 2.03 ± 0.01 eV. It becomes 2.03 + (−10.89) − (−8.96) = 0.11 eV when O-rich and 2.03 + (−5.24) − (−2.98) = −0.23 eV when O-poor.

##### Charge −1

VASP printed this energy after each step of the relaxation, in eV, and then these last iterations.

```
   1 F= -.14498720E+04 E0= -.14498720E+04  d E =-.162414E-13
   1 F= -.14506721E+04 E0= -.14506721E+04  d E =-.145067E+04
   2 F= -.14511688E+04 E0= -.14511688E+04  d E =-.145117E+04
   3 F= -.14511213E+04 E0= -.14511213E+04  d E =-.145112E+04
   4 F= -.14512550E+04 E0= -.14512550E+04  d E =-.145126E+04
   5 F= -.14512218E+04 E0= -.14512218E+04  d E =-.145122E+04
   6 F= -.14512752E+04 E0= -.14512752E+04  d E =-.145128E+04
   7 F= -.14512659E+04 E0= -.14512659E+04  d E =-.145127E+04
   8 F= -.14512782E+04 E0= -.14512782E+04  d E =-.145128E+04
   9 F= -.14512737E+04 E0= -.14512737E+04  d E =-.145127E+04
  10 F= -.14512798E+04 E0= -.14512798E+04  d E =-.145128E+04
  11 F= -.14512776E+04 E0= -.14512776E+04  d E =-.145128E+04
  12 F= -.14512803E+04 E0= -.14512803E+04  d E =-.145128E+04
  13 F= -.14512777E+04 E0= -.14512777E+04  d E =-.145128E+04
   1 F= -.14512806E+04 E0= -.14512806E+04  d E =-.401940E-13

       N       E                     dE             d eps       ncg     rms          rms(c)
...
DAV:   5    -0.145128447987E+04    0.46909E-02   -0.31475E-02   952   0.408E-01    0.277E-01
DAV:   6    -0.145128190136E+04    0.25785E-02   -0.10580E-02   928   0.247E-01    0.140E-01
DAV:   7    -0.145128120615E+04    0.69521E-03   -0.27101E-03   864   0.139E-01    0.921E-02
DAV:   8    -0.145128087434E+04    0.33181E-03   -0.15329E-03   712   0.104E-01    0.895E-02
DAV:   9    -0.145128063220E+04    0.24214E-03   -0.52286E-04   512   0.829E-02    0.578E-02
DAV:  10    -0.145128055643E+04    0.75771E-04   -0.45439E-04   448   0.674E-02
   1 F= -.14512806E+04 E0= -.14512806E+04  d E =-.401940E-13

  free  energy   TOTEN  =     -1451.28055643 eV
  energy  without entropy=    -1451.28055643  energy(sigma->0) =    -1451.28055643
```

At this charge every ion could keep its nominal one. It started from the perfect crystal's positions, slightly shaken. In 15 steps F fell by 1.41 eV, E0 ended at −1451.2806 eV, and the largest force ended at 0.041 eV/Å. Its electrons are even in number, and this run had no unpaired spins. The relaxation and the second sampling of k took 28 min of wall time on 16 CPU cores.

Its atoms are O 1 to 48, Na 49 to 54, Si 55, P 56, V 57 to 60, As 61 to 62, Nb 63 to 66 and Cs 67 to 96. These are the relaxed atoms nearest to the defect, and any others that moved far.

| Atom | From the defect (Å) | Offset x, y, z (Å) | Moved (Å) |
|---|---|---|---|
| Si55 (the defect's) | 0.00 | 0.00 0.00 0.00 | 0.04 |
| O4 | 1.65 | −0.58 −1.44 0.57 | 0.13 |
| O25 | 1.65 | 1.61 0.12 0.33 | 0.13 |
| O9 | 1.65 | −0.83 1.28 0.64 | 0.08 |
| O12 | 1.66 | −0.19 0.05 −1.65 | 0.09 |
| Na49 | 2.96 | −1.68 1.78 −1.66 | 0.07 |
| Cs93 | 3.45 | 1.96 −2.03 −1.98 | 0.10 |
| Cs91 | 3.50 | 2.16 1.92 −1.98 | 0.06 |
| Cs90 | 3.51 | 1.87 −2.10 2.09 | 0.03 |
| Cs69 | 3.58 | −2.08 −2.12 −2.00 | 0.05 |
| Cs77 | 3.77 | 1.91 2.02 2.54 | 0.09 |
| Cs72 | 3.77 | −3.74 0.27 0.37 | 0.10 |
| Cs79 | 4.14 | −0.45 4.10 0.33 | 0.05 |
| Cs67 | 4.20 | −1.96 1.82 3.24 | 0.04 |

VASP's levels round the last filled one were these, in eV.

```
 k-point     1 :       0.2300   -0.2300   -0.2500
  band No.  band energies     occupation
    349       0.5265      2.00000
    350       0.5863      2.00000
    351       0.6453      2.00000
    352       1.3392      2.00000
    353       1.4206      2.00000
    354       1.4863      2.00000
    355       4.5829      0.00000
    356       4.6189      0.00000
    357       4.6631      0.00000
    358       4.6695      0.00000
    359       4.6904      0.00000
    360       4.6993      0.00000
```

The mean potential at the atoms differs from the perfect cell's so that −0.017 eV is added to each, and the perfect cell's highest filled level, 0.553 eV, is taken away. The shares are from VASP's projections on the atoms.

| Band | Level (eV) | Filling | Atoms spanned | Largest shares |
|---|---|---|---|---|
| 352 | 0.77 | 1.00 | 3.5 | O9 33%, O12 31%, O25 28% |
| 353 | 0.85 | 1.00 | 3.4 | O25 33%, O4 32%, O12 29% |
| 354 | 0.92 | 1.00 | 3.7 | O4 35%, O9 33%, O25 16% |
| 355 | 4.01 | 0.00 | 5.9 | V60 22%, V58 22%, V59 19% |

VASP's potentials at the atoms were these, in eV.

```
       1 -75.9762       2 -76.1998       3 -76.2587       4 -74.5537       5 -76.1638
       6 -76.2500       7 -76.2083       8 -76.2401       9 -74.6578      10 -76.1868
      11 -76.2674      12 -74.5625      13 -76.1013      14 -76.2774      15 -76.2331
      16 -76.0893      17 -76.2620      18 -76.2292      19 -76.2244      20 -76.2746
      21 -76.0615      22 -76.3609      23 -76.2649      24 -76.0188      25 -74.5261
      26 -76.1980      27 -76.2612      28 -75.9857      29 -76.1399      30 -76.2444
      31 -76.1862      32 -76.2583      33 -76.0569      34 -76.1648      35 -76.2636
      36 -76.0305      37 -76.0957      38 -76.2996      39 -76.2332      40 -76.0785
      41 -76.2586      42 -76.2235      43 -76.2336      44 -76.2784      45 -76.0712
      46 -76.3502      47 -76.2739      48 -76.0232      49 -50.6804      50 -50.8389
      51 -51.0423      52 -50.9500      53 -50.8145      54 -50.9982      55 -87.9719
      56 -90.3406      57 -56.6960      58 -56.7271      59 -56.7024      60 -56.7282
      61 -58.0914      62 -58.0904      63 -43.3283      64 -43.1733      65 -43.3107
      66 -43.1754      67 -54.3059      68 -54.0796      69 -53.7017      70 -54.3164
      71 -53.9948      72 -54.4336      73 -54.6898      74 -54.3976      75 -54.0641
      76 -53.8427      77 -54.2383      78 -54.6618      79 -54.3849      80 -54.4618
      81 -54.6155      82 -54.5086      83 -54.0786      84 -53.9423      85 -54.4927
      86 -54.0096      87 -54.3890      88 -54.6477      89 -54.5693      90 -53.7954
      91 -53.6056      92 -54.4151      93 -54.3815      94 -54.3880      95 -54.4955
      96 -54.6382
```

The point-charge model gives +0.191 eV for the images. Beyond 5.98 Å the 59 far atoms' potentials differ from the model's by +0.014 V, with a scatter of 0.017 V. So E_corr = 0.191 − (−1)(0.014) = +0.205 eV.

E_defect − E_perfect = −1451.2806 − (−1454.6999) = 3.419 eV.

With the second sampling of k the same atoms gave this.

```
   1 F= -.14512951E+04 E0= -.14512951E+04  d E =-.162379E-28
```

There the difference is −1451.2951 − (−1454.7149) = 3.420 eV. The error bar is √(0.000² + 0.017² + 0.003²), which is rounded to 0.02 eV.

Against the pure elements, with E_F = 0, E_f = 3.419 + (0.205) + (−8.894) − (−8.703) + (−1)(−0.199) = 3.63 ± 0.02 eV. It becomes 3.63 + (−10.89) − (−8.96) = 1.71 eV when O-rich and 3.63 + (−5.24) − (−2.98) = 1.37 eV when O-poor.

##### Its transition levels

Its lowest states cross where E_F = (2.03 − (1.54))/1 = 0.49 eV, from +1 to 0 and E_F = (3.63 − (2.03))/1 = 1.60 eV, from 0 to −1.

#### The Ti-on-Nb substitute, on site Nb1

##### Charge +1, with two parallel spins

VASP printed this energy after each step of the relaxation, in eV, and then these last iterations.

```
   1 F= -.14418688E+04 E0= -.14418630E+04  d E =-.115724E-01  mag=     2.0000
   1 F= -.14417438E+04 E0= -.14417390E+04  d E =-.144174E+04  mag=     2.0000
   2 F= -.14419139E+04 E0= -.14419088E+04  d E =-.144191E+04  mag=     2.0000
   3 F= -.14419008E+04 E0= -.14418959E+04  d E =-.144190E+04  mag=     2.0000
   4 F= -.14419256E+04 E0= -.14419208E+04  d E =-.144193E+04  mag=     2.0000
   5 F= -.14419136E+04 E0= -.14419088E+04  d E =-.144191E+04  mag=     2.0000
   6 F= -.14419286E+04 E0= -.14419239E+04  d E =-.144193E+04  mag=     2.0000
   7 F= -.14419263E+04 E0= -.14419216E+04  d E =-.144193E+04  mag=     2.0000
   8 F= -.14419296E+04 E0= -.14419249E+04  d E =-.144193E+04  mag=     2.0000
   9 F= -.14419279E+04 E0= -.14419232E+04  d E =-.144193E+04  mag=     2.0000
  10 F= -.14419303E+04 E0= -.14419257E+04  d E =-.144193E+04  mag=     2.0000
  11 F= -.14419279E+04 E0= -.14419231E+04  d E =-.144193E+04  mag=     2.0000
  12 F= -.14419303E+04 E0= -.14419256E+04  d E =-.144193E+04  mag=     2.0000
   1 F= -.14419298E+04 E0= -.14419250E+04  d E =-.953171E-02  mag=     2.0000

       N       E                     dE             d eps       ncg     rms          rms(c)
...
DAV:  10    -0.144191886727E+04    0.51552E-02   -0.19180E-02  1704   0.201E-01    0.615E-01
DAV:  11    -0.144192859316E+04   -0.97259E-02   -0.77056E-03  1560   0.183E-01    0.304E-01
DAV:  12    -0.144193074103E+04   -0.21479E-02   -0.30693E-03  1520   0.123E-01    0.823E-01
DAV:  13    -0.144192914126E+04    0.15998E-02   -0.22453E-03  1448   0.115E-01    0.205E-01
DAV:  14    -0.144192989962E+04   -0.75836E-03   -0.16028E-03  1248   0.993E-02    0.245E-01
DAV:  15    -0.144192980276E+04    0.96860E-04   -0.38038E-04   912   0.561E-02
   1 F= -.14419298E+04 E0= -.14419250E+04  d E =-.953171E-02  mag=     2.0000

  free  energy   TOTEN  =     -1441.92980276 eV
  energy  without entropy=    -1441.92027105  energy(sigma->0) =    -1441.92503690
```

It has 2 holes more than the nominal charges would give. It started from the neutral state's atoms. In 14 steps F fell by 0.06 eV, E0 ended at −1441.9250 eV, and the largest force ended at 0.084 eV/Å. The cell's moment was held at 2.00 μB. The relaxation and the second sampling of k took 78 min of wall time on 16 CPU cores.

Its atoms are O 1 to 48, Na 49 to 54, P 55 to 56, Ti 57, V 58 to 61, As 62 to 63, Nb 64 to 66 and Cs 67 to 96. These are the relaxed atoms nearest to the defect, and any others that moved far or hold much spin, with the moments that VASP found in their spheres.

| Atom | From the defect (Å) | Offset x, y, z (Å) | Moved (Å) | Moment (μB) |
|---|---|---|---|---|
| Ti57 (the defect's) | 0.00 | 0.00 0.00 0.00 | 0.09 | −0.13 |
| O7 | 1.79 | −0.58 1.61 0.54 | 0.07 | 0.13 |
| O5 | 1.80 | −0.77 −1.32 0.97 | 0.06 | 0.14 |
| O10 | 1.85 | −0.11 −0.14 −1.84 | 0.16 | 0.39 |
| O2 | 1.85 | 1.85 −0.13 0.04 | 0.15 | 0.43 |
| Cs88 | 3.66 | −3.61 −0.31 0.51 | 0.02 | 0.00 |
| Cs67 | 3.73 | 2.37 2.07 −1.99 | 0.05 | 0.00 |
| Cs71 | 3.78 | 2.16 2.41 1.95 | 0.03 | 0.00 |
| Cs70 | 3.85 | 2.13 −2.14 −2.39 | 0.04 | 0.00 |
| Cs68 | 3.88 | 2.12 −2.24 2.36 | 0.02 | 0.00 |
| Na53 | 3.88 | −2.24 2.72 1.63 | 0.02 | 0.00 |
| Cs89 | 3.91 | −0.57 0.51 3.84 | 0.03 | 0.00 |
| Cs92 | 4.03 | −2.04 2.29 −2.62 | 0.06 | 0.00 |
| Na54 | 4.09 | −1.97 −2.55 2.52 | 0.01 | 0.00 |
| O4 | 6.18 | 3.83 −1.09 −4.73 | 0.01 | 0.10 |
| O28 | 6.65 | −4.57 −1.10 −4.70 | 0.06 | 0.11 |

VASP's levels round the last filled one were these, in eV.

```
 spin component 1
 k-point     1 :       0.2300   -0.2300   -0.2500
  band No.  band energies     occupation
    349       0.1471      1.00000
    350       0.1641      1.00000
    351       0.1836      1.00000
    352       0.1909      1.00000
    353       0.2060      1.00000
    354       0.2129      1.00000
    355       4.6731      0.00000
    356       4.7053      0.00000
    357       4.7527      0.00000
    358       4.7609      0.00000
    359       4.7777      0.00000
    360       4.7879      0.00000
 spin component 2
 k-point     1 :       0.2300   -0.2300   -0.2500
  band No.  band energies     occupation
    347       0.2073      1.00000
    348       0.2156      1.00000
    349       0.2350      1.00000
    350       0.2403      1.00000
    351       0.2802      0.98649
    352       0.3018      0.75379
    353       0.3206      0.25972
    354       0.7335      0.00000
    355       4.6723      0.00000
    356       4.7058      0.00000
    357       4.7529      0.00000
    358       4.7608      0.00000
```

The mean potential at the atoms differs from the perfect cell's so that +0.048 eV is added to each, and the perfect cell's highest filled level, 0.553 eV, is taken away. The shares are from VASP's projections on the atoms.

| Spin | Band | Level (eV) | Filling | Atoms spanned | Largest shares |
|---|---|---|---|---|---|
| up | 354 | −0.29 | 1.00 | 21 | O30 9%, O8 9%, O47 8% |
| up | 355 | 4.17 | 0.00 | 5.9 | V59 24%, V58 21%, V61 19% |
| down | 352 | −0.20 | 0.75 | 10.2 | O4 19%, O25 19%, O9 11% |
| down | 353 | −0.18 | 0.26 | 12.7 | O28 14%, O1 13%, O5 10% |
| down | 354 | 0.23 | 0.00 | 2.9 | O2 44%, O10 37%, O5 6% |

Some of these orbitals are only partly filled, so a further distortion or another spin state could lower the energy.

VASP's potentials at the atoms were these, in eV.

```
       1 -76.5729       2 -76.7997       3 -76.1929       4 -76.5907       5 -75.9732
       6 -76.1682       7 -75.9446       8 -76.1723       9 -76.5096      10 -76.7362
      11 -76.1670      12 -76.2749      13 -76.0271      14 -76.2314      15 -76.1757
      16 -76.0313      17 -76.1681      18 -76.1631      19 -76.1122      20 -76.1802
      21 -76.0330      22 -76.2399      23 -76.1882      24 -75.9698      25 -76.5577
      26 -76.0393      27 -76.1822      28 -76.5980      29 -76.0111      30 -76.1600
      31 -76.0490      32 -76.1809      33 -76.5095      34 -76.0538      35 -76.1817
      36 -76.2591      37 -76.0290      38 -76.2172      39 -76.1750      40 -76.0462
      41 -76.1631      42 -76.1535      43 -76.1168      44 -76.1694      45 -76.0149
      46 -76.2348      47 -76.1873      48 -75.9682      49 -50.9535      50 -50.6528
      51 -50.8598      52 -50.9561      53 -50.6423      54 -50.8554      55 -90.6535
      56 -90.6570      57 -59.0737      58 -56.6243      59 -56.6441      60 -56.6177
      61 -56.6334      62 -57.9641      63 -57.9665      64 -43.1199      65 -43.1591
      66 -43.1133      67 -54.3262      68 -54.0187      69 -53.8891      70 -54.3101
      71 -53.9467      72 -54.5551      73 -54.5565      74 -54.4409      75 -54.2247
      76 -53.7880      77 -54.3066      78 -54.5814      79 -54.4893      80 -54.3164
      81 -54.5154      82 -54.3501      83 -53.9137      84 -53.8578      85 -54.3446
      86 -53.8378      87 -54.5103      88 -54.4137      89 -54.3904      90 -54.0509
      91 -53.7986      92 -54.4158      93 -54.5862      94 -54.5015      95 -54.3218
      96 -54.5068
```

The point-charge model gives +0.191 eV for the images. Beyond 5.98 Å the 57 far atoms' potentials differ from the model's by +0.124 V, with a scatter of 0.202 V. So E_corr = 0.191 − (+1)(0.124) = +0.067 eV.

E_defect − E_perfect = −1441.9250 − (−1454.6999) = 12.775 eV.

With the second sampling of k the same atoms gave this.

```
   1 F= -.14419523E+04 E0= -.14419476E+04  d E =-.947016E-02  mag=     2.0000
```

There the difference is −1441.9476 − (−1454.7149) = 12.767 eV. The error bar is √(0.008² + 0.202² + 0.001²), which is rounded to 0.20 eV.

Against the pure elements, with E_F = 0, E_f = 12.775 + (0.067) + (−24.536) − (−12.714) + (+1)(−0.199) = 0.82 ± 0.20 eV. It becomes 0.82 + (−10.27) − (−9.84) = 0.39 eV when O-rich and 0.82 + (−4.62) − (−3.85) = 0.06 eV when O-poor.

##### Charge +1, another start

VASP printed this energy after each step of the relaxation, in eV, and then these last iterations.

```
   1 F= -.14414861E+04 E0= -.14414746E+04  d E =-.228998E-01
   1 F= -.14414389E+04 E0= -.14414245E+04  d E =-.144144E+04
   2 F= -.14415676E+04 E0= -.14415531E+04  d E =-.144157E+04
   3 F= -.14416050E+04 E0= -.14415896E+04  d E =-.144160E+04
   4 F= -.14415061E+04 E0= -.14414930E+04  d E =-.144151E+04
   5 F= -.14416131E+04 E0= -.14415986E+04  d E =-.144161E+04
   6 F= -.14416149E+04 E0= -.14416002E+04  d E =-.144161E+04
   7 F= -.14416193E+04 E0= -.14416045E+04  d E =-.144162E+04
   8 F= -.14416208E+04 E0= -.14416059E+04  d E =-.144162E+04
   9 F= -.14416232E+04 E0= -.14416082E+04  d E =-.144162E+04
  10 F= -.14416236E+04 E0= -.14416086E+04  d E =-.144162E+04
  11 F= -.14416247E+04 E0= -.14416096E+04  d E =-.144162E+04
  12 F= -.14416246E+04 E0= -.14416097E+04  d E =-.144162E+04
  13 F= -.14416251E+04 E0= -.14416102E+04  d E =-.144163E+04
  14 F= -.14416242E+04 E0= -.14416092E+04  d E =-.144162E+04
   1 F= -.14416255E+04 E0= -.14416106E+04  d E =-.296946E-01

       N       E                     dE             d eps       ncg     rms          rms(c)
...
DAV:  18    -0.144162520529E+04    0.63887E-02   -0.18486E-02   768   0.211E-01    0.101E+00
DAV:  19    -0.144162456806E+04    0.63724E-03   -0.74783E-03   824   0.139E-01    0.614E-01
DAV:  20    -0.144162592843E+04   -0.13604E-02   -0.61587E-03   712   0.108E-01    0.554E-01
DAV:  21    -0.144162627615E+04   -0.34771E-03   -0.18417E-03   688   0.103E-01    0.571E-01
DAV:  22    -0.144162542630E+04    0.84985E-03   -0.13234E-03   520   0.606E-02    0.211E-01
DAV:  23    -0.144162545563E+04   -0.29336E-04   -0.10342E-03   520   0.612E-02
   1 F= -.14416255E+04 E0= -.14416106E+04  d E =-.296946E-01

  free  energy   TOTEN  =     -1441.62545563 eV
  energy  without entropy=    -1441.59576099  energy(sigma->0) =    -1441.61060831
```

It started from the neutral state's atoms. In 16 steps F fell by 0.14 eV, E0 ended at −1441.6106 eV, and the largest force ended at 0.050 eV/Å. Its electrons are even in number, and this run had no unpaired spins. The relaxation and the second sampling of k took 62 min of wall time on 16 CPU cores.

Its atoms are O 1 to 48, Na 49 to 54, P 55 to 56, Ti 57, V 58 to 61, As 62 to 63, Nb 64 to 66 and Cs 67 to 96. These are the relaxed atoms nearest to the defect, and any others that moved far.

| Atom | From the defect (Å) | Offset x, y, z (Å) | Moved (Å) |
|---|---|---|---|
| Ti57 (the defect's) | 0.00 | 0.00 0.00 0.00 | 0.03 |
| O7 | 1.82 | −0.61 1.62 0.56 | 0.06 |
| O2 | 1.82 | 1.81 −0.11 0.21 | 0.07 |
| O5 | 1.83 | −0.80 −1.32 0.99 | 0.04 |
| O10 | 1.83 | −0.29 −0.10 −1.81 | 0.05 |
| Cs67 | 3.63 | 2.31 2.03 −1.93 | 0.08 |
| Cs88 | 3.67 | −3.62 −0.29 0.52 | 0.04 |
| Cs70 | 3.73 | 2.06 −2.07 −2.32 | 0.05 |
| Cs71 | 3.77 | 2.12 2.39 1.99 | 0.04 |
| Cs68 | 3.86 | 2.07 −2.21 2.40 | 0.03 |
| Na53 | 3.93 | −2.28 2.73 1.68 | 0.02 |
| Cs89 | 3.94 | −0.60 0.51 3.86 | 0.05 |
| Cs92 | 4.02 | −2.08 2.27 −2.58 | 0.06 |
| Cs80 | 4.10 | −0.55 −4.06 −0.16 | 0.05 |

VASP's levels round the last filled one were these, in eV.

```
 k-point     1 :       0.2300   -0.2300   -0.2500
  band No.  band energies     occupation
    348       0.1654      1.99997
    349       0.1788      1.99881
    350       0.1901      1.98536
    351       0.1984      1.93578
    352       0.2088      1.73569
    353       0.2169      1.41362
    354       0.2258      0.93078
    355       4.6137      0.00000
    356       4.6492      0.00000
    357       4.6953      0.00000
    358       4.7035      0.00000
    359       4.7129      0.00000
```

The mean potential at the atoms differs from the perfect cell's so that +0.057 eV is added to each, and the perfect cell's highest filled level, 0.553 eV, is taken away. The shares are from VASP's projections on the atoms.

| Band | Level (eV) | Filling | Atoms spanned | Largest shares |
|---|---|---|---|---|
| 353 | −0.28 | 0.71 | 14.4 | O7 14%, O10 13%, O5 10% |
| 354 | −0.27 | 0.47 | 19.7 | O10 11%, O5 10%, O2 8% |

The orbital that holds the hole, or part of it, spans 14.4 atoms and lies near the valence band's edge, so the hole has gone to the band. Another start for this charge left no carrier in a band, and that one counts as the defect's own state. Its cell's energy is 0.31 eV lower than this.

##### Charge 0

VASP printed this energy after each step of the relaxation, in eV, and then these last iterations.

```
   1 F= -.14410979E+04 E0= -.14410956E+04  d E =-.456189E-02  mag=     1.0000
   1 F= -.14410421E+04 E0= -.14410421E+04  d E =-.144104E+04  mag=     1.0000
   2 F= -.14414040E+04 E0= -.14414032E+04  d E =-.144140E+04  mag=     1.0000
   3 F= -.14410155E+04 E0= -.14410155E+04  d E =-.144102E+04  mag=     1.0000
   4 F= -.14414446E+04 E0= -.14414441E+04  d E =-.144144E+04  mag=     0.9981
   5 F= -.14413406E+04 E0= -.14413406E+04  d E =-.144134E+04  mag=     1.0000
   6 F= -.14414896E+04 E0= -.14414896E+04  d E =-.144149E+04  mag=     1.0000
   7 F= -.14414776E+04 E0= -.14414776E+04  d E =-.144148E+04  mag=     1.0000
   8 F= -.14415082E+04 E0= -.14415082E+04  d E =-.144151E+04  mag=     1.0000
   9 F= -.14414922E+04 E0= -.14414922E+04  d E =-.144149E+04  mag=     1.0000
  10 F= -.14415138E+04 E0= -.14415138E+04  d E =-.144151E+04  mag=     1.0000
  11 F= -.14415048E+04 E0= -.14415048E+04  d E =-.144150E+04  mag=     1.0000
  12 F= -.14415188E+04 E0= -.14415188E+04  d E =-.144152E+04  mag=     1.0000
  13 F= -.14414927E+04 E0= -.14414927E+04  d E =-.144149E+04  mag=     1.0000
  14 F= -.14415185E+04 E0= -.14415185E+04  d E =-.144152E+04  mag=     1.0000
  15 F= -.14415151E+04 E0= -.14415151E+04  d E =-.144152E+04  mag=     1.0000
  16 F= -.14415179E+04 E0= -.14415179E+04  d E =-.144152E+04  mag=     1.0000
  17 F= -.14415067E+04 E0= -.14415067E+04  d E =-.144151E+04  mag=     1.0000
   1 F= -.14415072E+04 E0= -.14415072E+04  d E =-.254032E-13  mag=     1.0000

       N       E                     dE             d eps       ncg     rms          rms(c)
DAV:   1    -0.144150719109E+04   -0.14415E+04   -0.15490E-05   784   0.845E-03    0.146E-02
DAV:   2    -0.144150719007E+04    0.10131E-05   -0.44215E-06   784   0.686E-03    0.104E-02
DAV:   3    -0.144150719014E+04   -0.62646E-07   -0.15946E-06   784   0.385E-03
   1 F= -.14415072E+04 E0= -.14415072E+04  d E =-.254032E-13  mag=     1.0000

  free  energy   TOTEN  =     -1441.50719014 eV
  energy  without entropy=    -1441.50719014  energy(sigma->0) =    -1441.50719014
```

It has 1 hole more than the nominal charges would give. It started from PET-MAD's structure, with the bonds round one or two ions bent to hold the extra charge, slightly shaken. In 19 steps F fell by 0.41 eV, E0 ended at −1441.5072 eV, and the largest force ended at 0.519 eV/Å. The cell's moment is 1.00 μB. The relaxation and the second sampling of k took 188 min of wall time on 16 CPU cores.

Its atoms are O 1 to 48, Na 49 to 54, P 55 to 56, Ti 57, V 58 to 61, As 62 to 63, Nb 64 to 66 and Cs 67 to 96. These are the relaxed atoms nearest to the defect, and any others that moved far or hold much spin, with the moments that VASP found in their spheres.

| Atom | From the defect (Å) | Offset x, y, z (Å) | Moved (Å) | Moment (μB) |
|---|---|---|---|---|
| Ti57 (the defect's) | 0.00 | 0.00 0.00 0.00 | 0.09 | −0.11 |
| O7 | 1.78 | −0.57 1.61 0.52 | 0.07 | 0.05 |
| O5 | 1.81 | −0.76 −1.33 0.96 | 0.04 | 0.07 |
| O2 | 1.85 | 1.85 −0.12 0.03 | 0.15 | 0.39 |
| O10 | 1.86 | −0.11 −0.16 −1.85 | 0.16 | 0.38 |
| Cs88 | 3.63 | −3.58 −0.31 0.51 | 0.04 | 0.00 |
| Cs67 | 3.72 | 2.37 2.05 −2.01 | 0.05 | 0.00 |
| Cs71 | 3.76 | 2.14 2.42 1.93 | 0.04 | 0.00 |
| Cs70 | 3.85 | 2.13 −2.12 −2.41 | 0.03 | 0.00 |
| Cs68 | 3.87 | 2.10 −2.24 2.35 | 0.03 | 0.00 |
| Na53 | 3.88 | −2.23 2.73 1.62 | 0.02 | 0.00 |
| Cs89 | 3.90 | −0.58 0.51 3.82 | 0.04 | 0.00 |
| Cs92 | 4.04 | −2.04 2.28 −2.64 | 0.04 | 0.00 |
| Na54 | 4.08 | −1.98 −2.55 2.51 | 0.01 | 0.00 |

VASP's levels round the last filled one were these, in eV.

```
 spin component 1
 k-point     1 :       0.2300   -0.2300   -0.2500
  band No.  band energies     occupation
    349       0.4125      1.00000
    350       0.4391      1.00000
    351       0.4907      1.00000
    352       0.5154      1.00000
    353       0.5333      1.00000
    354       0.5613      1.00000
    355       4.6300      0.00000
    356       4.6631      0.00000
    357       4.7062      0.00000
    358       4.7207      0.00000
    359       4.7372      0.00000
    360       4.7487      0.00000
 spin component 2
 k-point     1 :       0.2300   -0.2300   -0.2500
  band No.  band energies     occupation
    348       0.4134      1.00000
    349       0.4405      1.00000
    350       0.4915      1.00000
    351       0.5193      1.00000
    352       0.5343      1.00000
    353       0.5654      1.00000
    354       0.8272      0.00000
    355       4.6301      0.00000
    356       4.6641      0.00000
    357       4.7063      0.00000
    358       4.7208      0.00000
    359       4.7371      0.00000
```

The mean potential at the atoms differs from the perfect cell's so that +0.010 eV is added to each, and the perfect cell's highest filled level, 0.553 eV, is taken away. The shares are from VASP's projections on the atoms.

| Spin | Band | Level (eV) | Filling | Atoms spanned | Largest shares |
|---|---|---|---|---|---|
| up | 354 | 0.02 | 1.00 | 4.8 | O28 30%, O33 29%, O1 16% |
| up | 355 | 4.09 | 0.00 | 5.7 | V59 28%, V58 19%, V61 18% |
| down | 353 | 0.02 | 1.00 | 4.6 | O28 31%, O33 29%, O1 17% |
| down | 354 | 0.28 | 0.00 | 3 | O2 41%, O10 40%, O5 7% |

E_defect − E_perfect = −1441.5072 − (−1454.6999) = 13.193 eV.

With the second sampling of k the same atoms gave this.

```
   1 F= -.14415212E+04 E0= -.14415212E+04  d E =-.356465E-12  mag=     1.0000
```

There the difference is −1441.5212 − (−1454.7149) = 13.194 eV. The error bar is √(0.001² + 0.018²), which is rounded to 0.02 eV.

Against the pure elements, with E_F = 0, E_f = 13.193 + (−24.536) − (−12.714) = 1.37 ± 0.02 eV. It becomes 1.37 + (−10.27) − (−9.84) = 0.94 eV when O-rich and 1.37 + (−4.62) − (−3.85) = 0.61 eV when O-poor.

##### Charge −1

VASP printed this energy after each step of the relaxation, in eV, and then these last iterations.

```
   1 F= -.14401517E+04 E0= -.14401517E+04  d E =-.219580E-20
   1 F= -.14401890E+04 E0= -.14401890E+04  d E =-.144019E+04
   2 F= -.14405329E+04 E0= -.14405329E+04  d E =-.144053E+04
   3 F= -.14404039E+04 E0= -.14404039E+04  d E =-.144040E+04
   4 F= -.14406151E+04 E0= -.14406151E+04  d E =-.144062E+04
   5 F= -.14405787E+04 E0= -.14405787E+04  d E =-.144058E+04
   6 F= -.14406255E+04 E0= -.14406255E+04  d E =-.144063E+04
   7 F= -.14406214E+04 E0= -.14406214E+04  d E =-.144062E+04
   8 F= -.14406308E+04 E0= -.14406308E+04  d E =-.144063E+04
   9 F= -.14406282E+04 E0= -.14406282E+04  d E =-.144063E+04
  10 F= -.14406317E+04 E0= -.14406317E+04  d E =-.144063E+04
  11 F= -.14406311E+04 E0= -.14406311E+04  d E =-.144063E+04
  12 F= -.14406320E+04 E0= -.14406320E+04  d E =-.144063E+04
   1 F= -.14406311E+04 E0= -.14406311E+04  d E =-.178799E-41

       N       E                     dE             d eps       ncg     rms          rms(c)
...
DAV:   4    -0.144063842215E+04    0.14170E-01   -0.18205E-01  1104   0.985E-01    0.629E-01
DAV:   5    -0.144063441163E+04    0.40105E-02   -0.32650E-02   928   0.415E-01    0.318E-01
DAV:   6    -0.144063231050E+04    0.21011E-02   -0.14511E-02   952   0.258E-01    0.177E-01
DAV:   7    -0.144063155830E+04    0.75220E-03   -0.32768E-03   968   0.158E-01    0.113E-01
DAV:   8    -0.144063130394E+04    0.25437E-03   -0.14600E-03   736   0.992E-02    0.834E-02
DAV:   9    -0.144063114748E+04    0.15646E-03   -0.41617E-04   464   0.765E-02
   1 F= -.14406311E+04 E0= -.14406311E+04  d E =-.178799E-41

  free  energy   TOTEN  =     -1440.63114748 eV
  energy  without entropy=    -1440.63114748  energy(sigma->0) =    -1440.63114748
```

At this charge every ion could keep its nominal one. It started from the perfect crystal's positions, slightly shaken. In 14 steps F fell by 0.48 eV, E0 ended at −1440.6311 eV, and the largest force ended at 0.050 eV/Å. Its electrons are even in number, and this run had no unpaired spins. The relaxation and the second sampling of k took 25 min of wall time on 16 CPU cores.

Its atoms are O 1 to 48, Na 49 to 54, P 55 to 56, Ti 57, V 58 to 61, As 62 to 63, Nb 64 to 66 and Cs 67 to 96. These are the relaxed atoms nearest to the defect, and any others that moved far.

| Atom | From the defect (Å) | Offset x, y, z (Å) | Moved (Å) |
|---|---|---|---|
| Ti57 (the defect's) | 0.00 | 0.00 0.00 0.00 | 0.02 |
| O7 | 1.83 | −0.59 1.64 0.55 | 0.08 |
| O2 | 1.83 | 1.81 −0.11 0.22 | 0.03 |
| O10 | 1.84 | −0.31 −0.15 −1.81 | 0.05 |
| O5 | 1.85 | −0.80 −1.32 1.02 | 0.07 |
| Cs67 | 3.54 | 2.24 2.00 −1.89 | 0.13 |
| Cs88 | 3.61 | −3.56 −0.30 0.53 | 0.14 |
| Cs70 | 3.64 | 2.00 −2.03 −2.26 | 0.11 |
| Cs71 | 3.70 | 2.04 2.36 1.99 | 0.10 |
| Cs68 | 3.77 | 1.96 −2.18 2.37 | 0.13 |
| Cs89 | 3.87 | −0.65 0.46 3.78 | 0.16 |
| Na53 | 3.89 | −2.26 2.68 1.68 | 0.09 |
| Cs92 | 3.89 | −2.06 2.19 −2.48 | 0.18 |
| Cs80 | 4.04 | −0.60 −4.00 −0.16 | 0.11 |

VASP's levels round the last filled one were these, in eV.

```
 k-point     1 :       0.2300   -0.2300   -0.2500
  band No.  band energies     occupation
    349       0.4661      2.00000
    350       0.4931      2.00000
    351       0.5203      2.00000
    352       1.0656      2.00000
    353       1.0878      2.00000
    354       1.1066      2.00000
    355       4.5703      0.00000
    356       4.6136      0.00000
    357       4.6505      0.00000
    358       4.6634      0.00000
    359       4.6778      0.00000
    360       4.6968      0.00000
```

The mean potential at the atoms differs from the perfect cell's so that −0.003 eV is added to each, and the perfect cell's highest filled level, 0.553 eV, is taken away. The shares are from VASP's projections on the atoms.

| Band | Level (eV) | Filling | Atoms spanned | Largest shares |
|---|---|---|---|---|
| 352 | 0.51 | 1.00 | 4.2 | O2 32%, O7 28%, O5 19% |
| 353 | 0.53 | 1.00 | 3.6 | O2 35%, O10 34%, O5 18% |
| 354 | 0.55 | 1.00 | 3.7 | O5 35%, O7 31%, O10 23% |
| 355 | 4.01 | 0.00 | 5.7 | V61 27%, V59 20%, V60 19% |

VASP's potentials at the atoms were these, in eV.

```
       1 -75.9750       2 -74.7745       3 -76.2753       4 -75.9968       5 -74.7725
       6 -76.2357       7 -74.7982       8 -76.2546       9 -76.0768      10 -74.8082
      11 -76.2697      12 -76.0512      13 -76.1131      14 -76.2485      15 -76.2261
      16 -76.1343      17 -76.1933      18 -76.2491      19 -76.2065      20 -76.2600
      21 -76.1218      22 -76.2969      23 -76.2650      24 -76.0892      25 -76.0172
      26 -76.1600      27 -76.2898      28 -75.9887      29 -76.1131      30 -76.2647
      31 -76.1657      32 -76.2670      33 -76.0671      34 -76.1759      35 -76.2522
      36 -75.9991      37 -76.1241      38 -76.2844      39 -76.2445      40 -76.1463
      41 -76.2406      42 -76.2296      43 -76.1672      44 -76.2835      45 -76.1386
      46 -76.3242      47 -76.2851      48 -76.0904      49 -50.9940      50 -50.8104
      51 -50.9992      52 -51.0042      53 -50.6894      54 -50.8995      55 -90.3646
      56 -90.3386      57 -57.9911      58 -56.6951      59 -56.7375      60 -56.7118
      61 -56.7513      62 -58.0746      63 -58.0330      64 -43.2305      65 -43.2945
      66 -43.2299      67 -54.2283      68 -53.8579      69 -53.9635      70 -54.2350
      71 -53.8011      72 -54.5592      73 -54.5240      74 -54.5827      75 -53.9874
      76 -53.8647      77 -54.4164      78 -54.6795      79 -54.6056      80 -54.3465
      81 -54.6723      82 -54.4994      83 -54.0571      84 -53.9542      85 -54.5038
      86 -53.9740      87 -54.6072      88 -54.4542      89 -54.4572      90 -54.1049
      91 -53.8794      92 -54.2756      93 -54.6939      94 -54.5819      95 -54.3640
      96 -54.6432
```

The point-charge model gives +0.191 eV for the images. Beyond 5.98 Å the 57 far atoms' potentials differ from the model's by +0.018 V, with a scatter of 0.016 V. So E_corr = 0.191 − (−1)(0.018) = +0.209 eV.

E_defect − E_perfect = −1440.6311 − (−1454.6999) = 14.069 eV.

With the second sampling of k the same atoms gave this.

```
   1 F= -.14406467E+04 E0= -.14406467E+04  d E =-.203490E-11
```

There the difference is −1440.6467 − (−1454.7149) = 14.068 eV. The error bar is √(0.001² + 0.016² + 0.002²), which is rounded to 0.02 eV.

Against the pure elements, with E_F = 0, E_f = 14.069 + (0.209) + (−24.536) − (−12.714) + (−1)(−0.199) = 2.65 ± 0.02 eV. It becomes 2.65 + (−10.27) − (−9.84) = 2.23 eV when O-rich and 2.65 + (−4.62) − (−3.85) = 1.89 eV when O-poor.

##### Its transition levels

Its lowest states cross where E_F = (1.37 − (0.82))/1 = 0.55 eV, from +1 to 0 and E_F = (2.65 − (1.37))/1 = 1.28 eV, from 0 to −1.

#### The W-on-Nb substitute, on site Nb2

##### Charge +1

VASP printed this energy after each step of the relaxation, in eV, and then these last iterations.

```
   1 F= -.14823004E+04 E0= -.14823004E+04  d E =-.522708E-37
   1 F= -.14806299E+04 E0= -.14806299E+04  d E =-.148063E+04
   2 F= -.14828827E+04 E0= -.14828827E+04  d E =-.148288E+04
   3 F= -.14829095E+04 E0= -.14829095E+04  d E =-.148291E+04
   4 F= -.14830767E+04 E0= -.14830767E+04  d E =-.148308E+04
   5 F= -.14828904E+04 E0= -.14828904E+04  d E =-.148289E+04
   6 F= -.14831803E+04 E0= -.14831803E+04  d E =-.148318E+04
   7 F= -.14831369E+04 E0= -.14831369E+04  d E =-.148314E+04
   8 F= -.14832000E+04 E0= -.14832000E+04  d E =-.148320E+04
   9 F= -.14831852E+04 E0= -.14831852E+04  d E =-.148319E+04
  10 F= -.14832047E+04 E0= -.14832047E+04  d E =-.148320E+04
  11 F= -.14831911E+04 E0= -.14831911E+04  d E =-.148319E+04
  12 F= -.14832078E+04 E0= -.14832078E+04  d E =-.148321E+04
  13 F= -.14832008E+04 E0= -.14832008E+04  d E =-.148320E+04
  14 F= -.14832087E+04 E0= -.14832087E+04  d E =-.148321E+04
  15 F= -.14832052E+04 E0= -.14832052E+04  d E =-.148321E+04
  16 F= -.14832094E+04 E0= -.14832094E+04  d E =-.148321E+04
  17 F= -.14832084E+04 E0= -.14832084E+04  d E =-.148321E+04
   1 F= -.14832096E+04 E0= -.14832096E+04  d E =-.620056E-18

       N       E                     dE             d eps       ncg     rms          rms(c)
...
DAV:   3    -0.148321559354E+04    0.34577E-01   -0.11121E-01   960   0.801E-01    0.444E-01
DAV:   4    -0.148321169878E+04    0.38948E-02   -0.52508E-02  1088   0.501E-01    0.335E-01
DAV:   5    -0.148321072649E+04    0.97229E-03   -0.94378E-03   936   0.217E-01    0.191E-01
DAV:   6    -0.148321001210E+04    0.71439E-03   -0.36132E-03   800   0.143E-01    0.108E-01
DAV:   7    -0.148320971857E+04    0.29353E-03   -0.79627E-04   592   0.900E-02    0.476E-02
DAV:   8    -0.148320962424E+04    0.94337E-04   -0.96043E-04   632   0.813E-02
   1 F= -.14832096E+04 E0= -.14832096E+04  d E =-.620056E-18

  free  energy   TOTEN  =     -1483.20962424 eV
  energy  without entropy=    -1483.20962424  energy(sigma->0) =    -1483.20962424
```

At this charge every ion could keep its nominal one. It started from the perfect crystal's positions, slightly shaken. In 19 steps F fell by 0.91 eV, E0 ended at −1483.2096 eV, and the largest force ended at 0.024 eV/Å. Its electrons are even in number, and this run had no unpaired spins. The relaxation and the second sampling of k took 31 min of wall time on 16 CPU cores.

Its atoms are O 1 to 48, Na 49 to 54, P 55 to 56, V 57 to 60, As 61 to 62, Nb 63 to 65, Cs 66 to 95 and W 96. These are the relaxed atoms nearest to the defect, and any others that moved far.

| Atom | From the defect (Å) | Offset x, y, z (Å) | Moved (Å) |
|---|---|---|---|
| W96 (the defect's) | 0.00 | 0.00 0.00 0.00 | 0.02 |
| O40 | 1.78 | −1.76 −0.17 −0.25 | 0.09 |
| O21 | 1.79 | 0.43 1.73 −0.14 | 0.10 |
| O48 | 1.79 | 0.87 −0.96 −1.24 | 0.07 |
| O37 | 1.79 | 0.40 −0.56 1.65 | 0.11 |
| Cs74 | 3.66 | −2.16 2.38 1.75 | 0.08 |
| Cs93 | 3.85 | 3.85 −0.09 −0.03 | 0.07 |
| Cs90 | 3.94 | −2.03 −2.36 −2.42 | 0.06 |
| Cs76 | 3.95 | −2.30 −2.26 2.29 | 0.09 |
| Cs77 | 4.04 | −1.99 2.45 −2.52 | 0.12 |
| Cs69 | 4.06 | 2.27 2.20 2.54 | 0.12 |
| Na52 | 4.07 | 2.49 −2.45 −2.10 | 0.03 |
| Cs86 | 4.08 | 0.37 −4.06 0.01 | 0.06 |
| Cs68 | 4.09 | 2.37 2.30 −2.42 | 0.03 |

VASP's levels round the last filled one were these, in eV.

```
 k-point     1 :       0.2300   -0.2300   -0.2500
  band No.  band energies     occupation
    346       0.4556      2.00000
    347       0.4764      2.00000
    348       0.5306      2.00000
    349       0.5558      2.00000
    350       0.5728      2.00000
    351       0.5959      2.00000
    352       4.6005      0.00000
    353       4.6037      0.00000
    354       4.7326      0.00000
    355       4.7715      0.00000
    356       4.8143      0.00000
    357       4.8238      0.00000
```

The mean potential at the atoms differs from the perfect cell's so that +0.006 eV is added to each, and the perfect cell's highest filled level, 0.553 eV, is taken away. The shares are from VASP's projections on the atoms.

| Band | Level (eV) | Filling | Atoms spanned | Largest shares |
|---|---|---|---|---|
| 351 | 0.05 | 1.00 | 7.1 | O28 20%, O33 19%, O4 14% |
| 352 | 4.05 | 0.00 | 2.2 | W96 67%, O21 6%, O40 6% |

VASP's potentials at the atoms were these, in eV.

```
       1 -75.8646       2 -76.0163       3 -76.1139       4 -75.8849       5 -75.9662
       6 -76.0771       7 -76.0127       8 -76.0973       9 -75.9484      10 -76.0211
      11 -76.0974      12 -75.8940      13 -75.9832      14 -76.1357      15 -76.0662
      16 -75.9890      17 -76.1056      18 -76.0793      19 -76.0415      20 -76.1015
      21 -77.7190      22 -76.1829      23 -76.1057      24 -75.9291      25 -75.8706
      26 -75.9958      27 -76.1105      28 -75.8644      29 -75.9481      30 -76.0879
      31 -76.0208      32 -76.0980      33 -75.9622      34 -76.0200      35 -76.0949
      36 -75.8851      37 -77.7233      38 -76.1517      39 -76.0844      40 -77.7282
      41 -76.0700      42 -76.0750      43 -76.0536      44 -76.1070      45 -75.9790
      46 -76.1699      47 -76.1023      48 -77.6756      49 -50.8319      50 -50.6186
      51 -50.8365      52 -51.0165      53 -50.6260      54 -50.8135      55 -90.2099
      56 -90.2079      57 -56.5524      58 -56.5709      59 -56.5582      60 -56.5814
      61 -57.8984      62 -57.9084      63 -43.1341      64 -43.1293      65 -43.0613
      66 -54.3032      67 -53.8772      68 -53.9074      69 -54.4608      70 -53.7982
      71 -54.5961      72 -54.3985      73 -54.3668      74 -54.1437      75 -53.6617
      76 -54.4387      77 -54.6413      78 -54.6061      79 -54.3810      80 -54.4828
      81 -54.4603      82 -53.8691      83 -53.7404      84 -54.3025      85 -53.7943
      86 -54.4856      87 -54.4076      88 -54.3575      89 -53.9440      90 -53.8421
      91 -54.2319      92 -54.4981      93 -54.5004      94 -54.2509      95 -54.5272
      96 -51.1456
```

The point-charge model gives +0.191 eV for the images. Beyond 5.98 Å the 59 far atoms' potentials differ from the model's by −0.033 V, with a scatter of 0.015 V. So E_corr = 0.191 − (+1)(−0.033) = +0.225 eV.

E_defect − E_perfect = −1483.2096 − (−1454.6999) = −28.510 eV.

With the second sampling of k the same atoms gave this.

```
   1 F= -.14832245E+04 E0= -.14832245E+04  d E =-.202070E-22
```

There the difference is −1483.2245 − (−1454.7149) = −28.510 eV. The error bar is √(0.000² + 0.015² + 0.001²), which is rounded to 0.02 eV.

Against the pure elements, with E_F = 0, E_f = −28.510 + (0.225) + (−24.536) − (−51.384) + (+1)(−0.199) = −1.64 ± 0.02 eV. It becomes −1.64 + (−10.27) − (−8.66) = −3.24 eV when O-rich and −1.64 + (−4.62) − (−0.14) = −6.11 eV when O-poor.

##### Charge 0

VASP printed this energy after each step of the relaxation, in eV, and then these last iterations.

```
   1 F= -.14779032E+04 E0= -.14779028E+04  d E =-.691787E-03  mag=     0.9965
   1 F= -.14783599E+04 E0= -.14783599E+04  d E =-.147836E+04  mag=     1.0017
   2 F= -.14787478E+04 E0= -.14787478E+04  d E =-.147875E+04  mag=     1.0013
   3 F= -.14785787E+04 E0= -.14785787E+04  d E =-.147858E+04  mag=     0.9999
   4 F= -.14789244E+04 E0= -.14789244E+04  d E =-.147892E+04  mag=     1.0014
   5 F= -.14788939E+04 E0= -.14788939E+04  d E =-.147889E+04  mag=     1.0003
   6 F= -.14789567E+04 E0= -.14789567E+04  d E =-.147896E+04  mag=     1.0000
   7 F= -.14789398E+04 E0= -.14789398E+04  d E =-.147894E+04  mag=     1.0001
   8 F= -.14789637E+04 E0= -.14789637E+04  d E =-.147896E+04  mag=     1.0002
   9 F= -.14789595E+04 E0= -.14789595E+04  d E =-.147896E+04  mag=     1.0000
  10 F= -.14789668E+04 E0= -.14789668E+04  d E =-.147897E+04  mag=     0.9995
  11 F= -.14789637E+04 E0= -.14789637E+04  d E =-.147896E+04  mag=     1.0001
  12 F= -.14789678E+04 E0= -.14789678E+04  d E =-.147897E+04  mag=     1.0001
  13 F= -.14789668E+04 E0= -.14789668E+04  d E =-.147897E+04  mag=     0.9999
  14 F= -.14789682E+04 E0= -.14789682E+04  d E =-.147897E+04  mag=     1.0001
   1 F= -.14789671E+04 E0= -.14789671E+04  d E =-.533981E-18  mag=     1.0000

       N       E                     dE             d eps       ncg     rms          rms(c)
...
DAV:   5    -0.147897032325E+04    0.31696E-02   -0.29602E-02  1824   0.402E-01    0.296E-01
DAV:   6    -0.147896878023E+04    0.15430E-02   -0.14630E-02  1968   0.249E-01    0.165E-01
DAV:   7    -0.147896801363E+04    0.76660E-03   -0.32610E-03  1824   0.152E-01    0.109E-01
DAV:   8    -0.147896745139E+04    0.56225E-03   -0.16571E-03  1472   0.126E-01    0.771E-02
DAV:   9    -0.147896715832E+04    0.29307E-03   -0.11343E-03  1280   0.935E-02    0.609E-02
DAV:  10    -0.147896713708E+04    0.21244E-04   -0.80980E-04  1080   0.639E-02
   1 F= -.14789671E+04 E0= -.14789671E+04  d E =-.533981E-18  mag=     1.0000

  free  energy   TOTEN  =     -1478.96713708 eV
  energy  without entropy=    -1478.96713708  energy(sigma->0) =    -1478.96713708
```

It has 1 electron more than the nominal charges would give. It started from PET-MAD's structure, with the bonds round one or two ions bent to hold the extra charge, slightly shaken. In 16 steps F fell by 1.06 eV, E0 ended at −1478.9671 eV, and the largest force ended at 0.064 eV/Å. The cell's moment is 1.00 μB. The relaxation and the second sampling of k took 71 min of wall time on 16 CPU cores.

Its atoms are O 1 to 48, Na 49 to 54, P 55 to 56, V 57 to 60, As 61 to 62, Nb 63 to 65, Cs 66 to 95 and W 96. These are the relaxed atoms nearest to the defect, and any others that moved far or hold much spin, with the moments that VASP found in their spheres.

| Atom | From the defect (Å) | Offset x, y, z (Å) | Moved (Å) | Moment (μB) |
|---|---|---|---|---|
| W96 (the defect's) | 0.00 | 0.00 0.00 0.00 | 0.08 | 0.57 |
| O40 | 1.83 | −1.77 −0.44 −0.19 | 0.36 | 0.04 |
| O21 | 1.83 | 0.62 1.72 −0.13 | 0.28 | 0.04 |
| O48 | 1.84 | 0.80 −0.84 −1.43 | 0.19 | 0.03 |
| O37 | 1.86 | 0.19 −0.25 1.83 | 0.32 | 0.06 |
| Cs74 | 3.55 | −2.10 2.32 1.69 | 0.06 | 0.00 |
| Cs93 | 3.77 | 3.77 −0.06 −0.10 | 0.03 | 0.01 |
| Cs76 | 3.88 | −2.30 −2.19 2.23 | 0.05 | 0.00 |
| Cs90 | 3.92 | −2.03 −2.29 −2.46 | 0.03 | 0.00 |
| Cs69 | 3.94 | 2.16 2.18 2.47 | 0.03 | 0.00 |
| Cs77 | 3.99 | −1.97 2.39 −2.51 | 0.04 | 0.00 |
| Cs86 | 4.00 | 0.30 −3.98 −0.07 | 0.04 | 0.00 |
| Na52 | 4.01 | 2.44 −2.40 −2.10 | 0.03 | 0.00 |
| Cs68 | 4.08 | 2.30 2.30 −2.46 | 0.03 | 0.00 |

VASP's levels round the last filled one were these, in eV.

```
 spin component 1
 k-point     1 :       0.2300   -0.2300   -0.2500
  band No.  band energies     occupation
    347       0.4637      1.00000
    348       0.5095      1.00000
    349       0.5351      1.00000
    350       0.5557      1.00000
    351       0.5892      1.00000
    352       3.6569      1.00000
    353       4.6456      0.00000
    354       4.6757      0.00000
    355       4.7173      0.00000
    356       4.7335      0.00000
    357       4.7519      0.00000
    358       4.7614      0.00000
 spin component 2
 k-point     1 :       0.2300   -0.2300   -0.2500
  band No.  band energies     occupation
    346       0.4117      1.00000
    347       0.4642      1.00000
    348       0.5100      1.00000
    349       0.5355      1.00000
    350       0.5569      1.00000
    351       0.5900      1.00000
    352       4.6456      0.00000
    353       4.6748      0.00000
    354       4.7178      0.00000
    355       4.7336      0.00000
    356       4.7513      0.00000
    357       4.7615      0.00000
```

The mean potential at the atoms differs from the perfect cell's so that +0.002 eV is added to each, and the perfect cell's highest filled level, 0.553 eV, is taken away. The shares are from VASP's projections on the atoms.

| Spin | Band | Level (eV) | Filling | Atoms spanned | Largest shares |
|---|---|---|---|---|---|
| up | 352 | 3.11 | 1.00 | 2.4 | W96 63%, O37 10%, O21 8% |
| up | 353 | 4.10 | 0.00 | 5.7 | V58 29%, V59 19%, V60 17% |
| down | 351 | 0.04 | 1.00 | 3.8 | O4 34%, O9 30%, O25 23% |
| down | 352 | 4.10 | 0.00 | 5.7 | V58 29%, V59 19%, V57 17% |

E_defect − E_perfect = −1478.9671 − (−1454.6999) = −24.267 eV.

With the second sampling of k the same atoms gave this.

```
   1 F= -.14789822E+04 E0= -.14789822E+04  d E =-.207063E-15  mag=     1.0000
```

There the difference is −1478.9822 − (−1454.7149) = −24.267 eV. The error bar is √(0.000² + 0.002²), which is rounded to 0.01 eV.

Against the pure elements, with E_F = 0, E_f = −24.267 + (−24.536) − (−51.384) = 2.58 ± 0.01 eV. It becomes 2.58 + (−10.27) − (−8.66) = 0.98 eV when O-rich and 2.58 + (−4.62) − (−0.14) = −1.89 eV when O-poor.

##### Charge −1

VASP printed this energy after each step of the relaxation, in eV, and then these last iterations.

```
   1 F= -.14740458E+04 E0= -.14740445E+04  d E =-.265600E-02
   1 F= -.14743831E+04 E0= -.14743831E+04  d E =-.147438E+04
   2 F= -.14740347E+04 E0= -.14740347E+04  d E =-.147403E+04
   3 F= -.14745539E+04 E0= -.14745539E+04  d E =-.147455E+04
   4 F= -.14744970E+04 E0= -.14744970E+04  d E =-.147450E+04
   5 F= -.14745903E+04 E0= -.14745903E+04  d E =-.147459E+04
   6 F= -.14745739E+04 E0= -.14745739E+04  d E =-.147457E+04
   7 F= -.14746044E+04 E0= -.14746044E+04  d E =-.147460E+04
   8 F= -.14745902E+04 E0= -.14745902E+04  d E =-.147459E+04
   9 F= -.14746110E+04 E0= -.14746110E+04  d E =-.147461E+04
  10 F= -.14745833E+04 E0= -.14745833E+04  d E =-.147458E+04
  11 F= -.14746196E+04 E0= -.14746196E+04  d E =-.147462E+04
  12 F= -.14746264E+04 E0= -.14746264E+04  d E =-.147463E+04
  13 F= -.14746179E+04 E0= -.14746179E+04  d E =-.147462E+04
  14 F= -.14746378E+04 E0= -.14746378E+04  d E =-.147464E+04
  15 F= -.14745774E+04 E0= -.14745774E+04  d E =-.147458E+04
  16 F= -.14746471E+04 E0= -.14746471E+04  d E =-.147465E+04
  17 F= -.14746549E+04 E0= -.14746549E+04  d E =-.147465E+04
  18 F= -.14746617E+04 E0= -.14746617E+04  d E =-.147466E+04
  19 F= -.14746520E+04 E0= -.14746520E+04  d E =-.147465E+04
  20 F= -.14746632E+04 E0= -.14746632E+04  d E =-.147466E+04
  21 F= -.14746351E+04 E0= -.14746351E+04  d E =-.147464E+04
  22 F= -.14746790E+04 E0= -.14746790E+04  d E =-.147468E+04
  23 F= -.14746759E+04 E0= -.14746759E+04  d E =-.147468E+04
  24 F= -.14746863E+04 E0= -.14746863E+04  d E =-.147469E+04
  25 F= -.14746815E+04 E0= -.14746815E+04  d E =-.147468E+04
  26 F= -.14746908E+04 E0= -.14746908E+04  d E =-.147469E+04
  27 F= -.14746066E+04 E0= -.14746066E+04  d E =-.147461E+04
  28 F= -.14746911E+04 E0= -.14746911E+04  d E =-.147469E+04
  29 F= -.14746644E+04 E0= -.14746644E+04  d E =-.147466E+04
  30 F= -.14746935E+04 E0= -.14746935E+04  d E =-.147469E+04
  31 F= -.14746873E+04 E0= -.14746873E+04  d E =-.147469E+04
  32 F= -.14746914E+04 E0= -.14746914E+04  d E =-.147469E+04
  33 F= -.14746772E+04 E0= -.14746772E+04  d E =-.147468E+04
   1 F= -.14746782E+04 E0= -.14746782E+04  d E =-.222102E-24
   1 F= -.14746940E+04 E0= -.14746940E+04  d E =-.225913E-27

       N       E                     dE             d eps       ncg     rms          rms(c)
DAV:   1    -0.147469401507E+04   -0.14747E+04   -0.29424E-04   400   0.431E-02    0.494E-02
DAV:   2    -0.147469402394E+04   -0.88628E-05   -0.68977E-05   376   0.306E-02    0.243E-02
DAV:   3    -0.147469402756E+04   -0.36228E-05   -0.32789E-05   376   0.176E-02
   1 F= -.14746940E+04 E0= -.14746940E+04  d E =-.225913E-27

  free  energy   TOTEN  =     -1474.69402756 eV
  energy  without entropy=    -1474.69402756  energy(sigma->0) =    -1474.69402756
```

It has 2 electrons more than the nominal charges would give. It started from the neutral state's atoms. In 36 steps F fell by 0.65 eV, E0 ended at −1474.6940 eV, and the largest force ended at 0.180 eV/Å. Its electrons are even in number, and this run had no unpaired spins. The relaxation and the second sampling of k took 117 min of wall time on 16 CPU cores.

Its atoms are O 1 to 48, Na 49 to 54, P 55 to 56, V 57 to 60, As 61 to 62, Nb 63 to 65, Cs 66 to 95 and W 96. These are the relaxed atoms nearest to the defect, and any others that moved far.

| Atom | From the defect (Å) | Offset x, y, z (Å) | Moved (Å) |
|---|---|---|---|
| W96 (the defect's) | 0.00 | 0.00 0.00 0.00 | 0.11 |
| O40 | 1.86 | −1.31 −1.32 −0.04 | 1.37 |
| O48 | 1.88 | 0.88 −0.55 −1.56 | 0.44 |
| O21 | 1.88 | 0.42 1.82 −0.15 | 0.11 |
| O37 | 1.89 | 0.03 0.02 1.89 | 0.64 |
| Cs74 | 3.61 | −1.96 2.47 1.77 | 0.16 |
| Cs93 | 3.79 | 3.78 −0.13 −0.18 | 0.12 |
| Cs69 | 3.87 | 2.13 2.17 2.39 | 0.10 |
| Na52 | 3.92 | 2.35 −2.30 −2.12 | 0.17 |
| Cs86 | 3.94 | 0.28 −3.92 −0.10 | 0.13 |
| Cs76 | 3.94 | −2.19 −2.28 2.35 | 0.23 |
| Cs77 | 3.97 | −1.85 2.52 −2.44 | 0.12 |
| Cs90 | 3.98 | −1.98 −2.33 −2.55 | 0.14 |
| Cs81 | 3.98 | 1.98 −2.08 2.76 | 0.39 |
| Cs78 | 4.06 | −4.05 −0.13 −0.13 | 0.58 |
| O33 | 4.63 | 3.39 −3.14 0.39 | 0.30 |

VASP's levels round the last filled one were these, in eV.

```
 k-point     1 :       0.2300   -0.2300   -0.2500
  band No.  band energies     occupation
    347       0.5758      2.00000
    348       0.6269      2.00000
    349       0.8008      2.00000
    350       0.8382      2.00000
    351       1.1654      2.00000
    352       3.5839      2.00000
    353       4.5597      0.00000
    354       4.5907      0.00000
    355       4.6282      0.00000
    356       4.6434      0.00000
    357       4.6587      0.00000
    358       4.6801      0.00000
```

The mean potential at the atoms differs from the perfect cell's so that +0.003 eV is added to each, and the perfect cell's highest filled level, 0.553 eV, is taken away. The shares are from VASP's projections on the atoms.

| Band | Level (eV) | Filling | Atoms spanned | Largest shares |
|---|---|---|---|---|
| 349 | 0.25 | 1.00 | 4.6 | O21 35%, O48 20%, O40 18% |
| 350 | 0.29 | 1.00 | 5.2 | O40 24%, O21 23%, O37 21% |
| 351 | 0.62 | 1.00 | 4 | O40 32%, O37 31%, O21 16% |
| 352 | 3.03 | 1.00 | 2 | W96 69%, O37 6%, O40 6% |
| 353 | 4.01 | 0.00 | 5.7 | V58 26%, V60 23%, V59 17% |

VASP's potentials at the atoms were these, in eV.

```
       1 -75.9060       2 -76.1682       3 -76.2885       4 -75.8501       5 -76.1304
       6 -76.2810       7 -76.1913       8 -76.2658       9 -75.9479      10 -76.1577
      11 -76.2944      12 -75.8911      13 -76.0404      14 -76.3003      15 -76.2473
      16 -76.0504      17 -76.2418      18 -76.2662      19 -76.1724      20 -76.3084
      21 -75.2248      22 -76.3712      23 -76.2985      24 -76.0080      25 -75.7723
      26 -76.1880      27 -76.2984      28 -75.9166      29 -76.1689      30 -76.2845
      31 -76.2114      32 -76.2740      33 -76.0126      34 -76.1929      35 -76.2699
      36 -75.9632      37 -75.1905      38 -76.2352      39 -76.2604      40 -75.1921
      41 -76.2077      42 -76.2385      43 -76.2199      44 -76.2870      45 -76.0389
      46 -76.3229      47 -76.3002      48 -75.3584      49 -50.9031      50 -50.9033
      51 -51.0229      52 -51.1523      53 -50.8658      54 -51.0420      55 -90.1897
      56 -90.2819      57 -56.7062      58 -56.7617      59 -56.7295      60 -56.7704
      61 -58.0481      62 -58.0872      63 -43.2980      64 -43.3126      65 -43.1381
      66 -54.4239      67 -54.0725      68 -53.7072      69 -54.1488      70 -53.9593
      71 -54.4953      72 -54.7172      73 -54.5479      74 -53.8403      75 -53.8183
      76 -54.0209      77 -54.6780      78 -54.6511      79 -54.2114      80 -54.6577
      81 -54.5360      82 -54.0549      83 -53.8960      84 -54.3936      85 -54.0508
      86 -54.2861      87 -54.5893      88 -54.5742      89 -54.0095      90 -53.6459
      91 -54.3239      92 -54.6327      93 -54.4836      94 -54.4220      95 -54.5133
      96 -48.4209
```

The point-charge model gives +0.191 eV for the images. Beyond 5.98 Å the 60 far atoms' potentials differ from the model's by −0.001 V, with a scatter of 0.046 V. So E_corr = 0.191 − (−1)(−0.001) = +0.191 eV.

E_defect − E_perfect = −1474.6940 − (−1454.6999) = −19.994 eV.

With the second sampling of k the same atoms gave this.

```
   1 F= -.14747051E+04 E0= -.14747051E+04  d E =-.172932E-42
```

There the difference is −1474.7051 − (−1454.7149) = −19.990 eV. The error bar is √(0.004² + 0.046² + 0.006²), which is rounded to 0.05 eV.

Against the pure elements, with E_F = 0, E_f = −19.994 + (0.191) + (−24.536) − (−51.384) + (−1)(−0.199) = 7.24 ± 0.05 eV. It becomes 7.24 + (−10.27) − (−8.66) = 5.64 eV when O-rich and 7.24 + (−4.62) − (−0.14) = 2.77 eV when O-poor.

##### Charge −1, another start, with two parallel spins

VASP printed this energy after each step of the relaxation, in eV, and then these last iterations.

```
   1 F= -.14741820E+04 E0= -.14741819E+04  d E =-.137798E-03  mag=     2.0000
   1 F= -.14741192E+04 E0= -.14741188E+04  d E =-.147412E+04  mag=     2.0000
   2 F= -.14742752E+04 E0= -.14742751E+04  d E =-.147428E+04  mag=     2.0000
   3 F= -.14742574E+04 E0= -.14742573E+04  d E =-.147426E+04  mag=     2.0000
   4 F= -.14742930E+04 E0= -.14742930E+04  d E =-.147429E+04  mag=     2.0000
   5 F= -.14742417E+04 E0= -.14742416E+04  d E =-.147424E+04  mag=     2.0000
   6 F= -.14743222E+04 E0= -.14743221E+04  d E =-.147432E+04  mag=     2.0000
   7 F= -.14742512E+04 E0= -.14742512E+04  d E =-.147425E+04  mag=     2.0000
   8 F= -.14743212E+04 E0= -.14743211E+04  d E =-.147432E+04  mag=     2.0000
   9 F= -.14743142E+04 E0= -.14743141E+04  d E =-.147431E+04  mag=     2.0000
  10 F= -.14743021E+04 E0= -.14743020E+04  d E =-.147430E+04  mag=     2.0000
  11 F= -.14725674E+04 E0= -.14725673E+04  d E =-.147257E+04  mag=     2.0000
  12 F= -.14742629E+04 E0= -.14742629E+04  d E =-.147426E+04  mag=     2.0000
  13 F= -.14743111E+04 E0= -.14743111E+04  d E =-.147431E+04  mag=     2.0000
   1 F= -.14743132E+04 E0= -.14743132E+04  d E =-.411824E-04  mag=     2.0000

       N       E                     dE             d eps       ncg     rms          rms(c)
DAV:   1    -0.147431393013E+04   -0.14743E+04   -0.93753E-03   880   0.552E-02    0.886E-01
DAV:   2    -0.147431339989E+04    0.53025E-03   -0.66218E-04   816   0.497E-02    0.687E-01
DAV:   3    -0.147431321527E+04    0.18462E-03   -0.47651E-04   808   0.289E-02
   1 F= -.14743132E+04 E0= -.14743132E+04  d E =-.411824E-04  mag=     2.0000

  free  energy   TOTEN  =     -1474.31321527 eV
  energy  without entropy=    -1474.31317408  energy(sigma->0) =    -1474.31319467
```

It started from the neutral state's atoms. In 15 steps F fell by 0.13 eV, E0 ended at −1474.3132 eV, and the largest force ended at 0.241 eV/Å. The cell's moment was held at 2.00 μB. The relaxation and the second sampling of k took 110 min of wall time on 16 CPU cores.

Its atoms are O 1 to 48, Na 49 to 54, P 55 to 56, V 57 to 60, As 61 to 62, Nb 63 to 65, Cs 66 to 95 and W 96. These are the relaxed atoms nearest to the defect, and any others that moved far or hold much spin, with the moments that VASP found in their spheres.

| Atom | From the defect (Å) | Offset x, y, z (Å) | Moved (Å) | Moment (μB) |
|---|---|---|---|---|
| W96 (the defect's) | 0.00 | 0.00 0.00 0.00 | 0.10 | 0.57 |
| O40 | 1.83 | −1.76 −0.44 −0.19 | 0.37 | 0.04 |
| O21 | 1.83 | 0.64 1.71 −0.13 | 0.32 | 0.04 |
| O48 | 1.84 | 0.81 −0.85 −1.42 | 0.16 | 0.03 |
| O37 | 1.86 | 0.18 −0.23 1.83 | 0.33 | 0.06 |
| Cs74 | 3.55 | −2.10 2.32 1.67 | 0.07 | 0.00 |
| Cs93 | 3.75 | 3.75 −0.07 −0.17 | 0.07 | 0.01 |
| Cs76 | 3.87 | −2.31 −2.18 2.22 | 0.04 | 0.00 |
| Cs69 | 3.94 | 2.16 2.18 2.47 | 0.04 | 0.00 |
| Cs90 | 3.95 | −2.05 −2.30 −2.47 | 0.04 | 0.00 |
| Cs86 | 3.99 | 0.31 −3.97 −0.10 | 0.05 | 0.00 |
| Na52 | 4.03 | 2.43 −2.40 −2.13 | 0.01 | 0.00 |
| Cs77 | 4.04 | −1.97 2.42 −2.57 | 0.09 | 0.00 |
| Cs68 | 4.10 | 2.27 2.31 −2.51 | 0.07 | 0.00 |
| V59 | 6.06 | −4.00 0.04 −4.55 | 0.03 | 0.26 |
| V57 | 6.34 | 4.42 0.01 −4.55 | 0.02 | 0.23 |
| V60 | 6.37 | 0.23 −4.23 −4.75 | 0.02 | 0.17 |
| V58 | 6.53 | 0.43 4.46 −4.75 | 0.03 | 0.29 |

VASP's levels round the last filled one were these, in eV.

```
 spin component 1
 k-point     1 :       0.2300   -0.2300   -0.2500
  band No.  band energies     occupation
    348       0.4667      1.00000
    349       0.4766      1.00000
    350       0.5306      1.00000
    351       0.5481      1.00000
    352       3.5553      1.00000
    353       4.6185      0.99960
    354       4.7133      0.00040
    355       4.7363      0.00000
    356       4.7547      0.00000
    357       4.8121      0.00000
    358       4.8855      0.00000
    359       4.9181      0.00000
 spin component 2
 k-point     1 :       0.2300   -0.2300   -0.2500
  band No.  band energies     occupation
    346       0.4020      1.00000
    347       0.4403      1.00000
    348       0.4668      1.00000
    349       0.4761      1.00000
    350       0.5307      1.00000
    351       0.5487      1.00000
    352       4.8364      0.00000
    353       4.9645      0.00000
    354       5.0371      0.00000
    355       5.0983      0.00000
    356       5.1250      0.00000
    357       5.1679      0.00000
```

The mean potential at the atoms differs from the perfect cell's so that −0.040 eV is added to each, and the perfect cell's highest filled level, 0.553 eV, is taken away. The shares are from VASP's projections on the atoms.

| Spin | Band | Level (eV) | Filling | Atoms spanned | Largest shares |
|---|---|---|---|---|---|
| up | 352 | 2.96 | 1.00 | 2.4 | W96 63%, O37 10%, O21 8% |
| up | 353 | 4.03 | 1.00 | 5.9 | V58 24%, V59 23%, V57 19% |
| up | 354 | 4.12 | 0.00 | 5.1 | V58 32%, V60 22%, V59 19% |
| down | 351 | −0.04 | 1.00 | 3.9 | O4 34%, O9 27%, O25 25% |
| down | 352 | 4.24 | 0.00 | 3.5 | W96 52%, O37 6%, O21 6% |

The orbital that holds the electron, or part of it, spans 5.9 atoms and lies near the conduction band's edge, so the electron has gone to the band. Another start for this charge left no carrier in a band, and that one counts as the defect's own state. Its cell's energy is 0.38 eV lower than this.

##### Its transition levels

Its lowest states cross where E_F = (2.58 − (−1.64))/1 = 4.22 eV, from +1 to 0 and E_F = (7.24 − (2.58))/1 = 4.66 eV, from 0 to −1.

#### The Mo-on-V substitute, on site V2

##### Charge +1

VASP printed this energy after each step of the relaxation, in eV, and then these last iterations.

```
   1 F= -.14672590E+04 E0= -.14672590E+04  d E =-.142944E-46
   1 F= -.14674835E+04 E0= -.14674835E+04  d E =-.146748E+04
   2 F= -.14677696E+04 E0= -.14677696E+04  d E =-.146777E+04
   3 F= -.14677175E+04 E0= -.14677175E+04  d E =-.146772E+04
   4 F= -.14678600E+04 E0= -.14678600E+04  d E =-.146786E+04
   5 F= -.14678152E+04 E0= -.14678152E+04  d E =-.146782E+04
   6 F= -.14678879E+04 E0= -.14678879E+04  d E =-.146789E+04
   7 F= -.14678754E+04 E0= -.14678754E+04  d E =-.146788E+04
   8 F= -.14678919E+04 E0= -.14678919E+04  d E =-.146789E+04
   9 F= -.14678864E+04 E0= -.14678864E+04  d E =-.146789E+04
  10 F= -.14678938E+04 E0= -.14678938E+04  d E =-.146789E+04
  11 F= -.14678919E+04 E0= -.14678919E+04  d E =-.146789E+04
  12 F= -.14678945E+04 E0= -.14678945E+04  d E =-.146789E+04
  13 F= -.14678931E+04 E0= -.14678931E+04  d E =-.146789E+04
  14 F= -.14678946E+04 E0= -.14678946E+04  d E =-.146789E+04
  15 F= -.14678933E+04 E0= -.14678933E+04  d E =-.146789E+04
   1 F= -.14678950E+04 E0= -.14678950E+04  d E =-.682692E-31

       N       E                     dE             d eps       ncg     rms          rms(c)
...
DAV:   4    -0.146789875698E+04    0.50642E-02   -0.89927E-02  1080   0.664E-01    0.359E-01
DAV:   5    -0.146789721614E+04    0.15408E-02   -0.14419E-02   968   0.277E-01    0.270E-01
DAV:   6    -0.146789610477E+04    0.11114E-02   -0.44375E-03   936   0.159E-01    0.123E-01
DAV:   7    -0.146789532578E+04    0.77899E-03   -0.10782E-03   680   0.123E-01    0.870E-02
DAV:   8    -0.146789496144E+04    0.36434E-03   -0.18667E-03   808   0.130E-01    0.589E-02
DAV:   9    -0.146789502248E+04   -0.61037E-04   -0.10366E-03   624   0.635E-02
   1 F= -.14678950E+04 E0= -.14678950E+04  d E =-.682692E-31

  free  energy   TOTEN  =     -1467.89502248 eV
  energy  without entropy=    -1467.89502248  energy(sigma->0) =    -1467.89502248
```

At this charge every ion could keep its nominal one. It started from the perfect crystal's positions, slightly shaken. In 17 steps F fell by 0.64 eV, E0 ended at −1467.8950 eV, and the largest force ended at 0.037 eV/Å. Its electrons are even in number, and this run had no unpaired spins. The relaxation and the second sampling of k took 35 min of wall time on 16 CPU cores.

Its atoms are O 1 to 48, Na 49 to 54, P 55 to 56, V 57 to 59, As 60 to 61, Nb 62 to 65, Mo 66 and Cs 67 to 96. These are the relaxed atoms nearest to the defect, and any others that moved far.

| Atom | From the defect (Å) | Offset x, y, z (Å) | Moved (Å) |
|---|---|---|---|
| Mo66 (the defect's) | 0.00 | 0.00 0.00 0.00 | 0.04 |
| O6 | 1.76 | −1.76 0.01 0.00 | 0.06 |
| O3 | 1.77 | 0.59 0.48 1.60 | 0.05 |
| O20 | 1.77 | 0.60 1.16 −1.20 | 0.06 |
| O23 | 1.77 | 0.57 −1.63 −0.41 | 0.08 |
| Cs74 | 3.73 | 3.71 0.28 −0.26 | 0.14 |
| Cs69 | 3.78 | 1.90 −2.22 2.40 | 0.15 |
| Cs68 | 3.84 | −2.24 −2.54 −1.81 | 0.12 |
| Cs71 | 3.86 | −2.21 2.26 −2.21 | 0.12 |
| Cs76 | 3.91 | −2.34 2.04 2.38 | 0.10 |
| Cs73 | 3.94 | 0.52 −0.62 −3.85 | 0.23 |
| Cs81 | 3.96 | 0.50 3.91 0.35 | 0.14 |
| Na51 | 3.99 | 2.22 −2.86 −1.67 | 0.11 |
| Na49 | 4.00 | 2.27 1.91 2.69 | 0.09 |

VASP's levels round the last filled one were these, in eV.

```
 k-point     1 :       0.2300   -0.2300   -0.2500
  band No.  band energies     occupation
    349       0.5244      2.00000
    350       0.5434      2.00000
    351       0.6105      2.00000
    352       0.6176      2.00000
    353       0.6449      2.00000
    354       0.6676      2.00000
    355       4.0145      0.00000
    356       4.0394      0.00000
    357       4.7750      0.00000
    358       4.7988      0.00000
    359       4.8365      0.00000
    360       4.8583      0.00000
```

The mean potential at the atoms differs from the perfect cell's so that −0.046 eV is added to each, and the perfect cell's highest filled level, 0.553 eV, is taken away. The shares are from VASP's projections on the atoms.

| Band | Level (eV) | Filling | Atoms spanned | Largest shares |
|---|---|---|---|---|
| 354 | 0.07 | 1.00 | 6 | O4 24%, O9 23%, O25 18% |
| 355 | 3.42 | 0.00 | 2 | Mo66 70%, O6 7%, O23 7% |
| 356 | 3.44 | 0.00 | 2 | Mo66 70%, O3 7%, O20 7% |

VASP's potentials at the atoms were these, in eV.

```
       1 -75.7832       2 -76.0042       3 -77.6770       4 -75.7980       5 -75.9423
       6 -77.6629       7 -75.9988       8 -76.1115       9 -75.8723      10 -75.9721
      11 -76.0653      12 -75.8376      13 -75.9086      14 -76.0981      15 -76.0977
      16 -75.9291      17 -76.0528      18 -76.0436      19 -76.0053      20 -77.6878
      21 -75.9181      22 -76.1578      23 -77.6692      24 -75.8638      25 -75.7734
      26 -75.9617      27 -76.0789      28 -75.7925      29 -75.9256      30 -76.0698
      31 -75.9678      32 -76.0504      33 -75.8874      34 -75.9542      35 -76.1222
      36 -75.8235      37 -75.9128      38 -76.0714      39 -76.0287      40 -75.9179
      41 -76.0433      42 -76.0905      43 -76.0240      44 -76.0814      45 -75.8952
      46 -76.1337      47 -76.0798      48 -75.8638      49 -50.8443      50 -50.6887
      51 -50.8742      52 -50.7874      53 -50.5892      54 -50.8063      55 -90.1318
      56 -90.1331      57 -56.5634      58 -56.5069      59 -56.5522      60 -57.8555
      61 -57.8662      62 -43.1058      63 -43.0039      64 -43.0815      65 -43.0125
      66 -78.1397      67 -54.2376      68 -54.0040      69 -53.9097      70 -54.2415
      71 -53.9435      72 -54.3773      73 -54.6639      74 -54.5189      75 -53.8785
      76 -53.7698      77 -54.1828      78 -54.5230      79 -54.3341      80 -54.2403
      81 -54.6184      82 -54.2340      83 -53.8546      84 -53.6981      85 -54.2442
      86 -53.7914      87 -54.3714      88 -54.4013      89 -54.3872      90 -53.8090
      91 -53.6158      92 -54.1964      93 -54.4537      94 -54.4112      95 -54.2893
      96 -54.4348
```

The point-charge model gives +0.191 eV for the images. Beyond 5.98 Å the 54 far atoms' potentials differ from the model's by −0.070 V, with a scatter of 0.022 V. So E_corr = 0.191 − (+1)(−0.070) = +0.262 eV.

E_defect − E_perfect = −1467.8950 − (−1454.6999) = −13.195 eV.

With the second sampling of k the same atoms gave this.

```
   1 F= -.14679095E+04 E0= -.14679095E+04  d E =-.279332E-30
```

There the difference is −1467.9095 − (−1454.7149) = −13.195 eV. The error bar is √(0.000² + 0.022² + 0.001²), which is rounded to 0.02 eV.

Against the pure elements, with E_F = 0, E_f = −13.195 + (0.262) + (−13.814) − (−25.887) + (+1)(−0.199) = −1.06 ± 0.02 eV. It becomes −1.06 + (−10.56) − (−8.08) = −3.54 eV when O-rich and −1.06 + (−4.91) − (−0.30) = −5.67 eV when O-poor.

##### Charge 0

VASP printed this energy after each step of the relaxation, in eV, and then these last iterations.

```
   1 F= -.14632755E+04 E0= -.14632755E+04  d E =-.892854E-34  mag=     1.0002
   1 F= -.14631052E+04 E0= -.14631052E+04  d E =-.146311E+04  mag=     1.0011
   2 F= -.14636637E+04 E0= -.14636637E+04  d E =-.146366E+04  mag=     0.9878
   3 F= -.14637233E+04 E0= -.14637233E+04  d E =-.146372E+04  mag=     1.0217
   4 F= -.14638625E+04 E0= -.14638625E+04  d E =-.146386E+04  mag=     0.9999
   5 F= -.14638628E+04 E0= -.14638628E+04  d E =-.146386E+04  mag=     0.9990
   6 F= -.14639124E+04 E0= -.14639124E+04  d E =-.146391E+04  mag=     1.0001
   7 F= -.14639040E+04 E0= -.14639040E+04  d E =-.146390E+04  mag=     0.9998
   8 F= -.14639276E+04 E0= -.14639276E+04  d E =-.146393E+04  mag=     1.0002
   9 F= -.14639191E+04 E0= -.14639191E+04  d E =-.146392E+04  mag=     1.0005
  10 F= -.14639313E+04 E0= -.14639313E+04  d E =-.146393E+04  mag=     0.9999
  11 F= -.14639261E+04 E0= -.14639261E+04  d E =-.146393E+04  mag=     1.0006
  12 F= -.14639324E+04 E0= -.14639324E+04  d E =-.146393E+04  mag=     1.0001
  13 F= -.14639302E+04 E0= -.14639302E+04  d E =-.146393E+04  mag=     1.0004
  14 F= -.14639329E+04 E0= -.14639329E+04  d E =-.146393E+04  mag=     1.0003
  15 F= -.14639318E+04 E0= -.14639318E+04  d E =-.146393E+04  mag=     1.0001
   1 F= -.14639330E+04 E0= -.14639330E+04  d E =-.161329E-34  mag=     1.0000

       N       E                     dE             d eps       ncg     rms          rms(c)
...
DAV:   2    -0.146396179178E+04    0.58865E-01   -0.23565E-01  1944   0.135E+00    0.818E-01
DAV:   3    -0.146393491299E+04    0.26879E-01   -0.85619E-02  1800   0.698E-01    0.393E-01
DAV:   4    -0.146393470065E+04    0.21234E-03   -0.52324E-02  2240   0.473E-01    0.341E-01
DAV:   5    -0.146393343876E+04    0.12619E-02   -0.69478E-03  1904   0.194E-01    0.197E-01
DAV:   6    -0.146393312542E+04    0.31334E-03   -0.54725E-03  1624   0.145E-01    0.107E-01
DAV:   7    -0.146393299584E+04    0.12958E-03   -0.11154E-03  1336   0.970E-02
   1 F= -.14639330E+04 E0= -.14639330E+04  d E =-.161329E-34  mag=     1.0000

  free  energy   TOTEN  =     -1463.93299584 eV
  energy  without entropy=    -1463.93299584  energy(sigma->0) =    -1463.93299584
```

It has 1 electron more than the nominal charges would give. It started from PET-MAD's structure, with the bonds round one or two ions bent to hold the extra charge, slightly shaken. In 17 steps F fell by 0.66 eV, E0 ended at −1463.9330 eV, and the largest force ended at 0.028 eV/Å. The cell's moment is 1.00 μB. The relaxation and the second sampling of k took 108 min of wall time on 16 CPU cores.

Its atoms are O 1 to 48, Na 49 to 54, P 55 to 56, V 57 to 59, As 60 to 61, Nb 62 to 65, Mo 66 and Cs 67 to 96. These are the relaxed atoms nearest to the defect, and any others that moved far or hold much spin, with the moments that VASP found in their spheres.

| Atom | From the defect (Å) | Offset x, y, z (Å) | Moved (Å) | Moment (μB) |
|---|---|---|---|---|
| Mo66 (the defect's) | 0.00 | 0.00 0.00 0.00 | 0.06 | 0.65 |
| O6 | 1.82 | −1.81 −0.13 0.11 | 0.27 | 0.04 |
| O3 | 1.83 | 0.52 0.69 1.62 | 0.21 | 0.04 |
| O23 | 1.84 | 0.53 −1.64 −0.64 | 0.24 | 0.04 |
| O20 | 1.84 | 0.79 1.16 −1.18 | 0.16 | 0.05 |
| Cs69 | 3.61 | 1.86 −2.09 2.28 | 0.02 | 0.00 |
| Cs74 | 3.72 | 3.69 0.31 −0.31 | 0.08 | 0.00 |
| Cs71 | 3.72 | −2.08 2.19 −2.17 | 0.03 | 0.00 |
| Cs68 | 3.79 | −2.17 −2.51 −1.83 | 0.08 | 0.00 |
| Cs73 | 3.80 | 0.58 −0.56 −3.71 | 0.06 | 0.00 |
| Cs81 | 3.83 | 0.57 3.77 0.34 | 0.02 | 0.00 |
| Cs76 | 3.85 | −2.29 2.03 2.33 | 0.07 | 0.00 |
| Na49 | 3.95 | 2.27 1.89 2.63 | 0.04 | 0.00 |
| Na51 | 3.97 | 2.22 −2.81 −1.71 | 0.07 | 0.00 |

VASP's levels round the last filled one were these, in eV.

```
 spin component 1
 k-point     1 :       0.2300   -0.2300   -0.2500
  band No.  band energies     occupation
    350       0.4701      1.00000
    351       0.5341      1.00000
    352       0.5415      1.00000
    353       0.5626      1.00000
    354       0.5839      1.00000
    355       3.7680      1.00000
    356       4.7273      0.00000
    357       4.7594      0.00000
    358       4.7949      0.00000
    359       4.8292      0.00000
    360       4.8408      0.00000
    361       4.8823      0.00000
 spin component 2
 k-point     1 :       0.2300   -0.2300   -0.2500
  band No.  band energies     occupation
    349       0.4519      1.00000
    350       0.4704      1.00000
    351       0.5353      1.00000
    352       0.5422      1.00000
    353       0.5629      1.00000
    354       0.5841      1.00000
    355       4.7342      0.00000
    356       4.7623      0.00000
    357       4.7948      0.00000
    358       4.8301      0.00000
    359       4.8415      0.00000
    360       4.8856      0.00000
```

The mean potential at the atoms differs from the perfect cell's so that −0.061 eV is added to each, and the perfect cell's highest filled level, 0.553 eV, is taken away. The shares are from VASP's projections on the atoms.

| Spin | Band | Level (eV) | Filling | Atoms spanned | Largest shares |
|---|---|---|---|---|---|
| up | 355 | 3.15 | 1.00 | 2.1 | Mo66 66%, O20 8%, O23 8% |
| up | 356 | 4.11 | 0.00 | 4.7 | V59 33%, V57 26%, V58 18% |
| down | 354 | −0.03 | 1.00 | 6 | O4 25%, O9 23%, O25 17% |
| down | 355 | 4.12 | 0.00 | 4.4 | V59 34%, V57 28%, V58 18% |

E_defect − E_perfect = −1463.9330 − (−1454.6999) = −9.233 eV.

With the second sampling of k the same atoms gave this.

```
   1 F= -.14639477E+04 E0= -.14639477E+04  d E =-.291985E-23  mag=     1.0000
```

There the difference is −1463.9477 − (−1454.7149) = −9.233 eV. The error bar is √(0.000² + 0.001²), which is rounded to 0.01 eV.

Against the pure elements, with E_F = 0, E_f = −9.233 + (−13.814) − (−25.887) = 2.84 ± 0.01 eV. It becomes 2.84 + (−10.56) − (−8.08) = 0.36 eV when O-rich and 2.84 + (−4.91) − (−0.30) = −1.77 eV when O-poor.

##### Charge −1, with two parallel spins

VASP printed this energy after each step of the relaxation, in eV, and then these last iterations.

```
   1 F= -.14590594E+04 E0= -.14590562E+04  d E =-.634428E-02  mag=     2.0000
   1 F= -.14589421E+04 E0= -.14589421E+04  d E =-.145894E+04  mag=     2.0000
   2 F= -.14591763E+04 E0= -.14591763E+04  d E =-.145918E+04  mag=     2.0000
   3 F= -.14590254E+04 E0= -.14590254E+04  d E =-.145903E+04  mag=     2.0000
   4 F= -.14592010E+04 E0= -.14592010E+04  d E =-.145920E+04  mag=     2.0000
   5 F= -.14591455E+04 E0= -.14591455E+04  d E =-.145915E+04  mag=     2.0000
   6 F= -.14592006E+04 E0= -.14592006E+04  d E =-.145920E+04  mag=     2.0000
   7 F= -.14591903E+04 E0= -.14591903E+04  d E =-.145919E+04  mag=     2.0000
   8 F= -.14590260E+04 E0= -.14590259E+04  d E =-.145903E+04  mag=     2.0000
   9 F= -.14591924E+04 E0= -.14591924E+04  d E =-.145919E+04  mag=     2.0000
  10 F= -.14591499E+04 E0= -.14591499E+04  d E =-.145915E+04  mag=     2.0000
  11 F= -.14592014E+04 E0= -.14592014E+04  d E =-.145920E+04  mag=     2.0000
  12 F= -.14591685E+04 E0= -.14591685E+04  d E =-.145917E+04  mag=     2.0000
   1 F= -.14592051E+04 E0= -.14592051E+04  d E =-.161446E-04  mag=     2.0000

       N       E                     dE             d eps       ncg     rms          rms(c)
DAV:   1    -0.145920689959E+04   -0.14592E+04   -0.22271E-02   928   0.113E-01    0.147E+00
DAV:   2    -0.145920547730E+04    0.14223E-02   -0.21485E-03   872   0.100E-01    0.109E+00
DAV:   3    -0.145920509694E+04    0.38036E-03   -0.15128E-03   808   0.557E-02
   1 F= -.14592051E+04 E0= -.14592051E+04  d E =-.161446E-04  mag=     2.0000

  free  energy   TOTEN  =     -1459.20509694 eV
  energy  without entropy=    -1459.20508079  energy(sigma->0) =    -1459.20508887
```

It has 2 electrons more than the nominal charges would give. It started from the neutral state's atoms. In 14 steps F fell by 0.15 eV, E0 ended at −1459.2051 eV, and the largest force ended at 0.129 eV/Å. The cell's moment was held at 2.00 μB. The relaxation and the second sampling of k took 228 min of wall time on 16 CPU cores.

Its atoms are O 1 to 48, Na 49 to 54, P 55 to 56, V 57 to 59, As 60 to 61, Nb 62 to 65, Mo 66 and Cs 67 to 96. These are the relaxed atoms nearest to the defect, and any others that moved far or hold much spin, with the moments that VASP found in their spheres.

| Atom | From the defect (Å) | Offset x, y, z (Å) | Moved (Å) | Moment (μB) |
|---|---|---|---|---|
| Mo66 (the defect's) | 0.00 | 0.00 0.00 0.00 | 0.06 | 0.70 |
| O6 | 1.82 | −1.82 −0.11 0.11 | 0.27 | 0.04 |
| O23 | 1.84 | 0.53 −1.64 −0.64 | 0.23 | 0.04 |
| O3 | 1.84 | 0.54 0.68 1.62 | 0.21 | 0.04 |
| O20 | 1.84 | 0.80 1.16 −1.19 | 0.15 | 0.05 |
| Cs69 | 3.60 | 1.88 −2.10 2.24 | 0.04 | 0.00 |
| Cs71 | 3.71 | −2.08 2.19 −2.15 | 0.04 | 0.00 |
| Cs74 | 3.73 | 3.70 0.31 −0.30 | 0.08 | 0.00 |
| Cs73 | 3.77 | 0.59 −0.57 −3.68 | 0.04 | 0.00 |
| Cs68 | 3.79 | −2.17 −2.52 −1.82 | 0.08 | 0.00 |
| Cs81 | 3.83 | 0.58 3.77 0.33 | 0.02 | 0.00 |
| Cs76 | 3.83 | −2.28 2.04 2.31 | 0.07 | 0.00 |
| Na49 | 3.95 | 2.29 1.89 2.61 | 0.04 | 0.00 |
| Na51 | 3.98 | 2.24 −2.83 −1.68 | 0.06 | 0.00 |
| V57 | 5.97 | 4.02 −4.41 0.19 | 0.02 | 0.27 |
| V58 | 6.02 | 4.25 4.27 0.18 | 0.02 | 0.22 |
| V59 | 8.43 | −8.43 0.03 −0.02 | 0.04 | 0.40 |

VASP's levels round the last filled one were these, in eV.

```
 spin component 1
 k-point     1 :       0.2300   -0.2300   -0.2500
  band No.  band energies     occupation
    351       0.5158      1.00000
    352       0.5299      1.00000
    353       0.5340      1.00000
    354       0.5764      1.00000
    355       3.7922      1.00000
    356       4.7139      0.99985
    357       4.8163      0.00015
    358       4.8617      0.00000
    359       4.9226      0.00000
    360       4.9779      0.00000
    361       5.0226      0.00000
    362       5.0362      0.00000
 spin component 2
 k-point     1 :       0.2300   -0.2300   -0.2500
  band No.  band energies     occupation
    349       0.4930      1.00000
    350       0.5057      1.00000
    351       0.5134      1.00000
    352       0.5282      1.00000
    353       0.5343      1.00000
    354       0.5717      1.00000
    355       5.0170      0.00000
    356       5.1575      0.00000
    357       5.2305      0.00000
    358       5.2671      0.00000
    359       5.3052      0.00000
    360       5.3325      0.00000
```

The mean potential at the atoms differs from the perfect cell's so that −0.100 eV is added to each, and the perfect cell's highest filled level, 0.553 eV, is taken away. The shares are from VASP's projections on the atoms.

| Spin | Band | Level (eV) | Filling | Atoms spanned | Largest shares |
|---|---|---|---|---|---|
| up | 355 | 3.14 | 1.00 | 2.1 | Mo66 67%, O20 8%, O23 8% |
| up | 356 | 4.06 | 1.00 | 4.7 | V59 36%, V57 21%, V58 18% |
| up | 357 | 4.16 | 0.00 | 3.2 | V57 52%, V59 18%, V58 8% |
| down | 354 | −0.08 | 1.00 | 9 | O27 16%, O30 15%, O1 14% |
| down | 355 | 4.36 | 0.00 | 16.2 | Mo66 21%, V58 8%, Cs73 4% |

An extra carrier sits on V59, 8.4 Å away, so this state is a polaron at a distance from the defect, and a nearer ion might bind it more strongly.

VASP's potentials at the atoms were these, in eV.

```
       1 -75.9092       2 -76.1454       3 -76.1357       4 -75.9645       5 -76.0942
       6 -76.1933       7 -76.1468       8 -75.7254       9 -76.0427      10 -76.1448
      11 -75.8105      12 -75.9546      13 -76.0835      14 -76.2358      15 -75.7167
      16 -76.0623      17 -76.1763      18 -75.8064      19 -76.1619      20 -76.1075
      21 -76.0660      22 -76.2338      23 -76.1487      24 -75.9895      25 -75.9450
      26 -76.1094      27 -75.6487      28 -75.9430      29 -76.0599      30 -75.6716
      31 -76.1111      32 -75.7846      33 -76.0085      34 -76.1177      35 -75.7429
      36 -75.9108      37 -76.1064      38 -76.2663      39 -75.7768      40 -76.0862
      41 -76.2053      42 -75.7330      43 -76.1509      44 -75.6472      45 -76.0530
      46 -76.2579      47 -75.6915      48 -76.0120      49 -50.7256      50 -50.5603
      51 -50.7241      52 -50.8128      53 -50.6450      54 -50.7769      55 -90.3055
      56 -90.2706      57 -55.8803      58 -56.0468      59 -55.7532      60 -58.0324
      61 -58.0069      62 -43.2639      63 -43.1725      64 -43.2280      65 -43.1409
      66 -76.0734      67 -54.4479      68 -53.8668      69 -53.9607      70 -54.4426
      71 -54.0195      72 -54.4866      73 -54.5254      74 -54.2884      75 -54.1149
      76 -53.6381      77 -54.4036      78 -54.3959      79 -54.5024      80 -54.3701
      81 -54.3854      82 -54.3850      83 -53.8785      84 -53.7806      85 -54.4012
      86 -53.7824      87 -54.4575      88 -54.4634      89 -54.3058      90 -54.0536
      91 -53.6464      92 -54.3479      93 -54.5296      94 -54.4615      95 -54.3584
      96 -54.3816
```

The point-charge model gives +0.191 eV for the images. Beyond 5.98 Å the 55 far atoms' potentials differ from the model's by −0.148 V, with a scatter of 0.206 V. So E_corr = 0.191 − (−1)(−0.148) = +0.043 eV.

E_defect − E_perfect = −1459.2051 − (−1454.6999) = −4.505 eV.

With the second sampling of k the same atoms gave this.

```
   1 F= -.14592129E+04 E0= -.14592129E+04  d E =-.735385E-04  mag=     2.0000
```

There the difference is −1459.2129 − (−1454.7149) = −4.498 eV. The error bar is √(0.007² + 0.206² + 0.006²), which is rounded to 0.21 eV.

Against the pure elements, with E_F = 0, E_f = −4.505 + (0.043) + (−13.814) − (−25.887) + (−1)(−0.199) = 7.81 ± 0.21 eV. It becomes 7.81 + (−10.56) − (−8.08) = 5.33 eV when O-rich and 7.81 + (−4.91) − (−0.30) = 3.20 eV when O-poor.

Another start ended at nearly the same energy, in 69 min of wall time on 16 CPU cores.

```
1 F= -.14591935E+04 E0= -.14591935E+04  d E =-.478135E-12
```

##### Its transition levels

Its lowest states cross where E_F = (2.84 − (−1.06))/1 = 3.90 eV, from +1 to 0 and E_F = (7.81 − (2.84))/1 = 4.97 eV, from 0 to −1.

#### The H interstitial, from void 6

##### Charge +1

VASP printed this energy after each step of the relaxation, in eV, and then these last iterations.

```
   1 F= -.14551752E+04 E0= -.14551616E+04  d E =-.273175E-01
   1 F= -.14550828E+04 E0= -.14550720E+04  d E =-.145508E+04
   2 F= -.14553473E+04 E0= -.14553365E+04  d E =-.145535E+04
   3 F= -.14556079E+04 E0= -.14555979E+04  d E =-.145561E+04
   1 F= -.14552494E+04 E0= -.14552425E+04  d E =-.137228E-01
   1 F= -.14554718E+04 E0= -.14554628E+04  d E =-.179690E-01
   1 F= -.14555032E+04 E0= -.14554952E+04  d E =-.160263E-01
   1 F= -.14555760E+04 E0= -.14555681E+04  d E =-.157929E-01
   1 F= -.14557677E+04 E0= -.14557649E+04  d E =-.561131E-02
   1 F= -.14562416E+04 E0= -.14562368E+04  d E =-.961729E-02
   1 F= -.14573591E+04 E0= -.14573591E+04  d E =-.793234E-15
   1 F= -.14582388E+04 E0= -.14582388E+04  d E =-.218838E-16
   1 F= -.14586115E+04 E0= -.14586115E+04  d E =-.698684E-16
   1 F= -.14590074E+04 E0= -.14590074E+04  d E =-.340138E-15
   1 F= -.14593519E+04 E0= -.14593519E+04  d E =-.175983E-24
   1 F= -.14594885E+04 E0= -.14594885E+04  d E =-.359720E-15
   1 F= -.14597360E+04 E0= -.14597360E+04  d E =-.157853E-22
   1 F= -.14595725E+04 E0= -.14595725E+04  d E =-.284734E-57
   1 F= -.14599018E+04 E0= -.14599018E+04  d E =-.169337E-24
   1 F= -.14599255E+04 E0= -.14599255E+04  d E =-.576153E-12
   1 F= -.14599848E+04 E0= -.14599848E+04  d E =-.246936E-12
   1 F= -.14599438E+04 E0= -.14599438E+04  d E =-.441016E-20
   1 F= -.14600446E+04 E0= -.14600446E+04  d E =-.919309E-16
   1 F= -.14600415E+04 E0= -.14600415E+04  d E =-.312189E-57
   1 F= -.14600601E+04 E0= -.14600601E+04  d E =-.186682E-12
   1 F= -.14600529E+04 E0= -.14600529E+04  d E =-.194963E-20
   1 F= -.14600705E+04 E0= -.14600705E+04  d E =-.771478E-20
   1 F= -.14600630E+04 E0= -.14600630E+04  d E =-.115007E-16
   1 F= -.14600742E+04 E0= -.14600742E+04  d E =-.242430E-15
   1 F= -.14600558E+04 E0= -.14600558E+04  d E =-.191070E-23
   1 F= -.14600772E+04 E0= -.14600772E+04  d E =-.384459E-18
   1 F= -.14600644E+04 E0= -.14600644E+04  d E =-.116450E-14
   1 F= -.14600788E+04 E0= -.14600788E+04  d E =-.982060E-15
   1 F= -.14600699E+04 E0= -.14600699E+04  d E =-.938925E-25
   1 F= -.14600795E+04 E0= -.14600795E+04  d E =-.109677E-16
   1 F= -.14600453E+04 E0= -.14600453E+04  d E =-.469848E-11
   1 F= -.14600795E+04 E0= -.14600795E+04  d E =-.458163E-29

       N       E                     dE             d eps       ncg     rms          rms(c)
...
DAV:   8    -0.146008179062E+04    0.26727E-01   -0.20583E-01  1024   0.117E+00    0.570E-01
DAV:   9    -0.146008221148E+04   -0.42086E-03   -0.67866E-02  1048   0.600E-01    0.451E-01
DAV:  10    -0.146007995145E+04    0.22600E-02   -0.74609E-03   912   0.231E-01    0.305E-01
DAV:  11    -0.146007931319E+04    0.63826E-03   -0.78457E-03   896   0.207E-01    0.928E-02
DAV:  12    -0.146007947002E+04   -0.15683E-03   -0.27006E-03   896   0.105E-01    0.608E-02
DAV:  13    -0.146007947204E+04   -0.20183E-05   -0.16282E-04   416   0.459E-02
   1 F= -.14600795E+04 E0= -.14600795E+04  d E =-.458163E-29

  free  energy   TOTEN  =     -1460.07947204 eV
  energy  without entropy=    -1460.07947204  energy(sigma->0) =    -1460.07947204
```

At this charge every ion could keep its nominal one. It started from PET-MAD's structure, slightly shaken. In 37 steps F fell by 4.90 eV, E0 ended at −1460.0795 eV, and the largest force ended at 0.107 eV/Å. Its electrons are even in number, and this run had no unpaired spins. The relaxation and the second sampling of k took 264 min of wall time on 16 CPU cores.

Its atoms are H 1, O 2 to 49, Na 50 to 55, P 56 to 57, V 58 to 61, As 62 to 63, Nb 64 to 67 and Cs 68 to 97. These are the relaxed atoms nearest to the defect, and any others that moved far.

| Atom | From the defect (Å) | Offset x, y, z (Å) | Moved (Å) |
|---|---|---|---|
| H1 (the defect's) | 0.00 | 0.00 0.00 0.00 |  |
| O5 | 0.97 | 0.00 −0.14 −0.96 | 0.16 |
| P56 | 2.15 | 0.71 1.23 −1.62 | 0.17 |
| O10 | 2.58 | −0.03 2.38 −0.98 | 0.17 |
| O26 | 2.76 | 2.18 1.13 −1.26 | 0.09 |
| Cs71 | 2.76 | −1.88 −1.44 1.42 | 0.34 |
| Cs91 | 3.00 | 2.70 −1.14 0.61 | 0.23 |
| O13 | 3.31 | 0.43 1.07 −3.10 | 0.08 |
| O15 | 3.54 | 0.90 −2.71 2.09 | 0.16 |
| Cs68 | 3.70 | −1.41 2.98 1.68 | 0.10 |
| Cs73 | 3.75 | −3.29 1.32 −1.23 | 0.08 |
| Cs95 | 3.75 | −0.04 −3.53 −1.26 | 0.03 |
| O22 | 3.92 | −3.32 −1.58 −1.35 | 0.09 |
| Cs70 | 4.12 | −1.51 −1.15 −3.66 | 0.07 |

VASP's levels round the last filled one were these, in eV.

```
 k-point     1 :       0.2300   -0.2300   -0.2500
  band No.  band energies     occupation
    349       0.2571      2.00000
    350       0.2777      2.00000
    351       0.2856      2.00000
    352       0.4876      2.00000
    353       0.5753      2.00000
    354       0.6058      2.00000
    355       4.3485      0.00000
    356       4.7393      0.00000
    357       4.7799      0.00000
    358       4.8194      0.00000
    359       4.8291      0.00000
    360       4.8462      0.00000
```

The mean potential at the atoms differs from the perfect cell's so that +0.019 eV is added to each, and the perfect cell's highest filled level, 0.553 eV, is taken away. The shares are from VASP's projections on the atoms.

| Band | Level (eV) | Filling | Atoms spanned | Largest shares |
|---|---|---|---|---|
| 354 | 0.07 | 1.00 | 3.6 | O29 35%, O34 34%, O2 14% |
| 355 | 3.81 | 0.00 | 9.9 | O5 22%, Cs71 12%, H1 11% |

VASP's potentials at the atoms were these, in eV.

```
       1 -42.2741       2 -75.8520       3 -75.9977       4 -76.1232       5 -79.3078
       6 -75.9534       7 -76.0867       8 -76.0051       9 -76.0906      10 -77.0347
      11 -75.9992      12 -76.0954      13 -77.0382      14 -76.0235      15 -76.2137
      16 -76.0624      17 -76.0094      18 -76.1125      19 -76.0761      20 -76.0510
      21 -76.1166      22 -76.0225      23 -76.1827      24 -76.1192      25 -75.9692
      26 -76.9467      27 -76.0181      28 -76.1059      29 -75.8366      30 -75.9802
      31 -76.0806      32 -76.0180      33 -76.0873      34 -75.9358      35 -76.0315
      36 -76.0859      37 -75.8584      38 -76.0316      39 -76.1350      40 -76.0752
      41 -76.0113      42 -76.0940      43 -76.0732      44 -76.0795      45 -76.1015
      46 -76.0024      47 -76.1758      48 -76.1016      49 -75.9608      50 -51.0773
      51 -50.6114      52 -50.8125      53 -50.8184      54 -50.6282      55 -50.8398
      56 -91.6164      57 -90.1805      58 -56.5388      59 -56.5798      60 -56.5460
      61 -56.5644      62 -57.9013      63 -57.9400      64 -43.1222      65 -43.1083
      66 -43.1371      67 -43.1073      68 -54.4395      69 -53.8540      70 -53.9729
      71 -54.5421      72 -53.7971      73 -54.5388      74 -54.3902      75 -54.4327
      76 -53.9302      77 -53.6631      78 -54.2934      79 -54.4776      80 -54.4333
      81 -54.2944      82 -54.5046      83 -54.3096      84 -53.8355      85 -53.7430
      86 -54.3453      87 -53.7442      88 -54.4353      89 -54.4448      90 -54.3710
      91 -54.3163      92 -53.8606      93 -54.2576      94 -54.6131      95 -54.5194
      96 -54.2497      97 -54.4560
```

The point-charge model gives +0.191 eV for the images. Beyond 5.98 Å the 58 far atoms' potentials differ from the model's by −0.031 V, with a scatter of 0.023 V. So E_corr = 0.191 − (+1)(−0.031) = +0.222 eV.

E_defect − E_perfect = −1460.0795 − (−1454.6999) = −5.380 eV.

With the second sampling of k the same atoms gave this.

```
   1 F= -.14600950E+04 E0= -.14600950E+04  d E =-.300842E-25
```

There the difference is −1460.0950 − (−1454.7149) = −5.380 eV. The error bar is √(0.001² + 0.023² + 0.002²), which is rounded to 0.03 eV.

Against the pure elements, with E_F = 0, E_f = −5.380 + (0.222) − (−3.410) + (+1)(−0.199) = −1.95 ± 0.03 eV. It becomes −1.95 − (−1.54) = −0.41 eV when O-rich and −1.95 − (−0.04) = −1.91 eV when O-poor.

##### Charge 0

VASP printed this energy after each step of the relaxation, in eV, and then these last iterations.

```
   1 F= -.14553918E+04 E0= -.14553918E+04  d E =-.328440E-14  mag=     1.0000
   1 F= -.14548973E+04 E0= -.14548973E+04  d E =-.145490E+04  mag=     1.0000
   2 F= -.14557301E+04 E0= -.14557301E+04  d E =-.145573E+04  mag=     1.0000
   3 F= -.14557504E+04 E0= -.14557504E+04  d E =-.145575E+04  mag=     1.0000
   4 F= -.14558835E+04 E0= -.14558835E+04  d E =-.145588E+04  mag=     1.0000
   5 F= -.14559054E+04 E0= -.14559054E+04  d E =-.145591E+04  mag=     1.0000
   6 F= -.14559575E+04 E0= -.14559575E+04  d E =-.145596E+04  mag=     1.0000
   7 F= -.14559566E+04 E0= -.14559566E+04  d E =-.145596E+04  mag=     1.0000
   8 F= -.14560114E+04 E0= -.14560114E+04  d E =-.145601E+04  mag=     1.0000
   9 F= -.14560130E+04 E0= -.14560130E+04  d E =-.145601E+04  mag=     1.0000
  10 F= -.14560496E+04 E0= -.14560496E+04  d E =-.145605E+04  mag=     1.0000
  11 F= -.14560459E+04 E0= -.14560459E+04  d E =-.145605E+04  mag=     1.0000
  12 F= -.14560645E+04 E0= -.14560645E+04  d E =-.145606E+04  mag=     1.0000
  13 F= -.14560623E+04 E0= -.14560623E+04  d E =-.145606E+04  mag=     1.0000
  14 F= -.14560702E+04 E0= -.14560702E+04  d E =-.145607E+04  mag=     1.0000
  15 F= -.14560680E+04 E0= -.14560680E+04  d E =-.145607E+04  mag=     1.0000
  16 F= -.14560731E+04 E0= -.14560731E+04  d E =-.145607E+04  mag=     1.0000
  17 F= -.14560706E+04 E0= -.14560706E+04  d E =-.145607E+04  mag=     1.0000
  18 F= -.14560737E+04 E0= -.14560737E+04  d E =-.145607E+04  mag=     1.0000
  19 F= -.14560709E+04 E0= -.14560709E+04  d E =-.145607E+04  mag=     1.0000
  20 F= -.14560740E+04 E0= -.14560740E+04  d E =-.145607E+04  mag=     1.0000
   1 F= -.14560721E+04 E0= -.14560721E+04  d E =-.135674E-43  mag=     1.0000

       N       E                     dE             d eps       ncg     rms          rms(c)
...
DAV:   6    -0.145608399655E+04    0.92576E-02   -0.84787E-02  1920   0.586E-01    0.367E-01
DAV:   7    -0.145607810319E+04    0.58934E-02   -0.15771E-02  1984   0.370E-01    0.201E-01
DAV:   8    -0.145607482952E+04    0.32737E-02   -0.16836E-02  2000   0.331E-01    0.157E-01
DAV:   9    -0.145607267378E+04    0.21557E-02   -0.55229E-03  1984   0.254E-01    0.138E-01
DAV:  10    -0.145607222489E+04    0.44889E-03   -0.55799E-03  1936   0.165E-01    0.852E-02
DAV:  11    -0.145607208361E+04    0.14128E-03   -0.50786E-04   976   0.703E-02
   1 F= -.14560721E+04 E0= -.14560721E+04  d E =-.135674E-43  mag=     1.0000

  free  energy   TOTEN  =     -1456.07208361 eV
  energy  without entropy=    -1456.07208361  energy(sigma->0) =    -1456.07208361
```

It has 1 electron more than the nominal charges would give. It started from PET-MAD's structure, with the bonds round one or two ions bent to hold the extra charge, slightly shaken. In 22 steps F fell by 0.68 eV, E0 ended at −1456.0721 eV, and the largest force ended at 0.128 eV/Å. The cell's moment is 1.00 μB. The relaxation and the second sampling of k took 76 min of wall time on 16 CPU cores.

Its atoms are H 1, O 2 to 49, Na 50 to 55, P 56 to 57, V 58 to 61, As 62 to 63, Nb 64 to 67 and Cs 68 to 97. These are the relaxed atoms nearest to the defect, and any others that moved far or hold much spin, with the moments that VASP found in their spheres.

| Atom | From the defect (Å) | Offset x, y, z (Å) | Moved (Å) | Moment (μB) |
|---|---|---|---|---|
| H1 (the defect's) | 0.00 | 0.00 0.00 0.00 |  | 0.27 |
| O5 | 1.77 | −0.31 −0.63 −1.63 | 0.25 | 0.20 |
| P56 | 2.44 | 0.35 0.61 −2.33 | 0.08 | 0.00 |
| O10 | 2.67 | −0.34 1.90 −1.84 | 0.22 | 0.00 |
| Cs91 | 2.82 | 2.28 −1.65 −0.19 | 0.07 | 0.01 |
| Cs71 | 2.83 | −2.02 −1.88 0.61 | 0.14 | 0.01 |
| O26 | 2.83 | 1.87 0.61 −2.04 | 0.05 | 0.00 |
| Cs68 | 3.01 | −1.62 2.36 0.92 | 0.02 | 0.01 |
| Cs78 | 3.43 | 2.27 2.55 0.28 | 0.03 | 0.00 |
| Cs74 | 3.45 | 0.75 −0.02 3.36 | 0.07 | 0.01 |
| O15 | 3.73 | 0.67 −3.42 1.33 | 0.05 | 0.00 |
| O3 | 3.81 | −2.15 0.21 3.14 | 0.03 | 0.00 |
| O13 | 3.89 | 0.13 0.49 −3.86 | 0.09 | 0.01 |
| Cs73 | 4.04 | −3.46 0.77 −1.94 | 0.04 | 0.00 |

VASP's levels round the last filled one were these, in eV.

```
 spin component 1
 k-point     1 :       0.2300   -0.2300   -0.2500
  band No.  band energies     occupation
    350       0.2564      1.00000
    351       0.2769      1.00000
    352       0.4122      1.00000
    353       0.5008      1.00000
    354       0.5349      1.00000
    355       0.9576      1.00000
    356       4.6468      0.00000
    357       4.6836      0.00000
    358       4.7262      0.00000
    359       4.7363      0.00000
    360       4.7549      0.00000
    361       4.7678      0.00000
 spin component 2
 k-point     1 :       0.2300   -0.2300   -0.2500
  band No.  band energies     occupation
    349       0.2031      1.00000
    350       0.2803      1.00000
    351       0.3173      1.00000
    352       0.4122      1.00000
    353       0.5009      1.00000
    354       0.5353      1.00000
    355       3.6025      0.00000
    356       4.6470      0.00000
    357       4.6847      0.00000
    358       4.7266      0.00000
    359       4.7367      0.00000
    360       4.7554      0.00000
```

The mean potential at the atoms differs from the perfect cell's so that +0.007 eV is added to each, and the perfect cell's highest filled level, 0.553 eV, is taken away. The shares are from VASP's projections on the atoms.

| Spin | Band | Level (eV) | Filling | Atoms spanned | Largest shares |
|---|---|---|---|---|---|
| up | 355 | 0.41 | 1.00 | 2.8 | O5 52%, H1 26%, O13 11% |
| up | 356 | 4.10 | 0.00 | 5.8 | V61 24%, V59 21%, V60 21% |
| down | 354 | −0.01 | 1.00 | 3.7 | O29 35%, O34 33%, O2 20% |
| down | 355 | 3.06 | 0.00 | 3.5 | H1 40%, O5 34%, Cs68 5% |

E_defect − E_perfect = −1456.0721 − (−1454.6999) = −1.372 eV.

With the second sampling of k the same atoms gave this.

```
   1 F= -.14560867E+04 E0= -.14560867E+04  d E =-.229148E-11  mag=     1.0000
```

There the difference is −1456.0867 − (−1454.7149) = −1.372 eV. The error bar is √(0.000² + 0.004²), which is rounded to 0.01 eV.

Against the pure elements, with E_F = 0, E_f = −1.372 − (−3.410) = 2.04 ± 0.01 eV. It becomes 2.04 − (−1.54) = 3.57 eV when O-rich and 2.04 − (−0.04) = 2.08 eV when O-poor.

##### Charge −1

VASP printed this energy after each step of the relaxation, in eV, and then these last iterations.

```
   1 F= -.14528815E+04 E0= -.14528815E+04  d E =-.292066E-16  mag=    -0.0006
   1 F= -.14537123E+04 E0= -.14537123E+04  d E =-.145371E+04  mag=     0.0000
   2 F= -.14540010E+04 E0= -.14540010E+04  d E =-.145400E+04  mag=    -0.0000
   3 F= -.14538898E+04 E0= -.14538898E+04  d E =-.145389E+04  mag=    -0.0000
   4 F= -.14541027E+04 E0= -.14541027E+04  d E =-.145410E+04  mag=    -0.0000
   5 F= -.14540494E+04 E0= -.14540494E+04  d E =-.145405E+04  mag=     0.0000
   6 F= -.14541335E+04 E0= -.14541335E+04  d E =-.145413E+04  mag=    -0.0000
   7 F= -.14541183E+04 E0= -.14541183E+04  d E =-.145412E+04  mag=    -0.0000
   8 F= -.14541416E+04 E0= -.14541416E+04  d E =-.145414E+04  mag=    -0.0000
   9 F= -.14541296E+04 E0= -.14541296E+04  d E =-.145413E+04  mag=    -0.0000
  10 F= -.14541451E+04 E0= -.14541451E+04  d E =-.145415E+04  mag=    -0.0000
  11 F= -.14541408E+04 E0= -.14541408E+04  d E =-.145414E+04  mag=     0.0000
  12 F= -.14541473E+04 E0= -.14541473E+04  d E =-.145415E+04  mag=    -0.0000
  13 F= -.14541450E+04 E0= -.14541450E+04  d E =-.145415E+04  mag=     0.0000
  14 F= -.14541485E+04 E0= -.14541485E+04  d E =-.145415E+04  mag=     0.0000
  15 F= -.14541471E+04 E0= -.14541471E+04  d E =-.145415E+04  mag=     0.0000
  16 F= -.14541489E+04 E0= -.14541489E+04  d E =-.145415E+04  mag=     0.0000
  17 F= -.14541470E+04 E0= -.14541470E+04  d E =-.145415E+04  mag=     0.0000
   1 F= -.14541490E+04 E0= -.14541490E+04  d E =-.541746E-16  mag=     0.0000

       N       E                     dE             d eps       ncg     rms          rms(c)
...
DAV:   5    -0.145415163098E+04    0.25572E-02   -0.30659E-02  1968   0.389E-01    0.217E-01
DAV:   6    -0.145415016197E+04    0.14690E-02   -0.59138E-03  1920   0.199E-01    0.131E-01
DAV:   7    -0.145414964159E+04    0.52039E-03   -0.18716E-03  1616   0.114E-01    0.114E-01
DAV:   8    -0.145414923968E+04    0.40191E-03   -0.54143E-04  1056   0.851E-02    0.628E-02
DAV:   9    -0.145414896248E+04    0.27720E-03   -0.84401E-04  1168   0.946E-02    0.496E-02
DAV:  10    -0.145414897871E+04   -0.16231E-04   -0.70014E-04  1136   0.591E-02
   1 F= -.14541490E+04 E0= -.14541490E+04  d E =-.541746E-16  mag=     0.0000

  free  energy   TOTEN  =     -1454.14897871 eV
  energy  without entropy=    -1454.14897871  energy(sigma->0) =    -1454.14897871
```

It has 2 electrons more than the nominal charges would give. It started from PET-MAD's structure, with the bonds round one or two ions bent to hold the extra charge, slightly shaken. In 19 steps F fell by 1.27 eV, E0 ended at −1454.1490 eV, and the largest force ended at 0.044 eV/Å. The cell's moment is 0.00 μB. The relaxation and the second sampling of k took 64 min of wall time on 16 CPU cores.

Its atoms are H 1, O 2 to 49, Na 50 to 55, P 56 to 57, V 58 to 61, As 62 to 63, Nb 64 to 67 and Cs 68 to 97. These are the relaxed atoms nearest to the defect, and any others that moved far or hold much spin, with the moments that VASP found in their spheres.

| Atom | From the defect (Å) | Offset x, y, z (Å) | Moved (Å) | Moment (μB) |
|---|---|---|---|---|
| H1 (the defect's) | 0.00 | 0.00 0.00 0.00 |  | 0.00 |
| Cs74 | 2.71 | 0.39 −0.29 2.67 | 0.10 | 0.00 |
| Cs91 | 2.78 | 1.80 −1.84 −1.07 | 0.07 | 0.00 |
| Cs68 | 2.81 | −1.96 2.02 0.09 | 0.10 | 0.00 |
| Cs71 | 2.88 | −2.12 −1.93 −0.32 | 0.26 | 0.00 |
| Cs78 | 2.88 | 1.82 2.17 −0.54 | 0.15 | 0.00 |
| O5 | 3.18 | −0.57 −1.16 −2.91 | 0.26 | 0.00 |
| O10 | 3.24 | −0.92 1.38 −2.78 | 0.19 | 0.00 |
| O26 | 3.35 | 1.43 0.39 −3.01 | 0.12 | 0.00 |
| P56 | 3.37 | −0.07 0.23 −3.36 | 0.15 | 0.00 |
| O20 | 3.42 | 0.23 2.77 2.00 | 0.12 | 0.00 |
| O3 | 3.48 | −2.57 −0.07 2.34 | 0.11 | 0.00 |
| O35 | 3.85 | 3.85 −0.11 0.16 | 0.12 | 0.00 |
| O15 | 3.86 | 0.34 −3.82 0.43 | 0.14 | 0.00 |

VASP's levels round the last filled one were these, in eV. The second spin's were the same.

```
 spin component 1
 k-point     1 :       0.2300   -0.2300   -0.2500
  band No.  band energies     occupation
    350       0.3850      1.00000
    351       0.4278      1.00000
    352       0.5507      1.00000
    353       0.6262      1.00000
    354       0.6422      1.00000
    355       2.1125      1.00000
    356       4.5488      0.00000
    357       4.5890      0.00000
    358       4.6328      0.00000
    359       4.6440      0.00000
    360       4.6524      0.00000
    361       4.6710      0.00000
```

The mean potential at the atoms differs from the perfect cell's so that +0.025 eV is added to each, and the perfect cell's highest filled level, 0.553 eV, is taken away. The shares are from VASP's projections on the atoms.

| Band | Level (eV) | Filling | Atoms spanned | Largest shares |
|---|---|---|---|---|
| 354 | 0.11 | 1.00 | 3.7 | O5 35%, O13 34%, O26 13% |
| 355 | 1.58 | 1.00 | 2.3 | H1 65%, Cs74 8%, Cs91 6% |
| 356 | 4.02 | 0.00 | 5.8 | V60 24%, V61 22%, V58 20% |

VASP's potentials at the atoms were these, in eV.

```
       1 -31.9155       2 -76.0270       3 -76.0990       4 -76.2858       5 -75.7570
       6 -76.0827       7 -76.2575       8 -76.1333       9 -76.2943      10 -75.8726
      11 -76.0960      12 -76.3023      13 -75.8159      14 -76.0605      15 -76.2250
      16 -76.2776      17 -76.0709      18 -76.2200      19 -76.2716      20 -76.1003
      21 -76.2691      22 -76.0373      23 -76.3396      24 -76.2663      25 -76.0337
      26 -75.7920      27 -76.1658      28 -76.3014      29 -76.0304      30 -76.0983
      31 -76.2779      32 -76.1421      33 -76.2997      34 -76.1102      35 -76.0987
      36 -76.3041      37 -76.0645      38 -76.0224      39 -76.2514      40 -76.2784
      41 -76.0605      42 -76.1934      43 -76.2726      44 -76.1627      45 -76.3031
      46 -76.0559      47 -76.2796      48 -76.3024      49 -76.0375      50 -50.9319
      51 -50.8376      52 -51.1099      53 -50.9917      54 -50.7574      55 -50.9349
      56 -90.1560      57 -90.3868      58 -56.7398      59 -56.7434      60 -56.7501
      61 -56.7589      62 -58.0031      63 -58.0533      64 -43.2208      65 -43.1594
      66 -43.2686      67 -43.1664      68 -54.0975      69 -54.0729      70 -53.8407
      71 -54.0907      72 -53.9922      73 -54.4837      74 -53.9491      75 -54.5110
      76 -54.0617      77 -53.8447      78 -54.0653      79 -54.6995      80 -54.6257
      81 -54.4561      82 -54.6457      83 -54.4311      84 -54.0282      85 -53.9438
      86 -54.4452      87 -54.0164      88 -54.5594      89 -54.5518      90 -54.5864
      91 -53.6381      92 -53.7758      93 -54.4112      94 -54.5868      95 -54.5181
      96 -54.4168      97 -54.7067
```

The point-charge model gives +0.191 eV for the images. Beyond 5.98 Å the 52 far atoms' potentials differ from the model's by +0.005 V, with a scatter of 0.034 V. So E_corr = 0.191 − (−1)(0.005) = +0.197 eV.

E_defect − E_perfect = −1454.1490 − (−1454.6999) = 0.551 eV.

With the second sampling of k the same atoms gave this.

```
   1 F= -.14541632E+04 E0= -.14541632E+04  d E =-.100270E-36  mag=    -0.0000
```

There the difference is −1454.1632 − (−1454.7149) = 0.552 eV. The error bar is √(0.001² + 0.034² + 0.002²), which is rounded to 0.04 eV.

Against the pure elements, with E_F = 0, E_f = 0.551 + (0.197) − (−3.410) + (−1)(−0.199) = 4.36 ± 0.04 eV. It becomes 4.36 − (−1.54) = 5.89 eV when O-rich and 4.36 − (−0.04) = 4.40 eV when O-poor.

##### Its transition levels

Its lowest states cross where E_F = (4.36 − (−1.95))/2 = 3.15 eV, from +1 to −1.

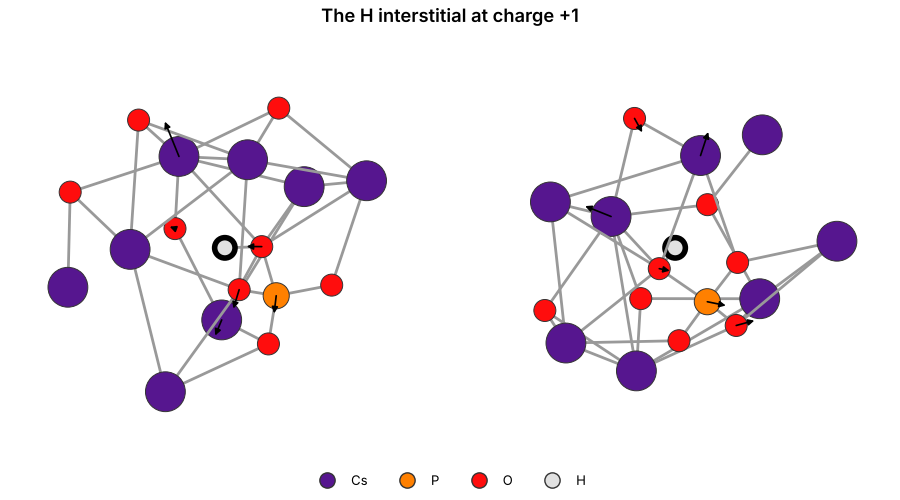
The relaxed atoms within 4.5 Å of the H interstitial at charge +1, in two views. The defect's own atom has a thick black ring. An arrow starts at an atom's new place and shows the move that brought it there, 3 times enlarged, where that is over 0.1 Å.

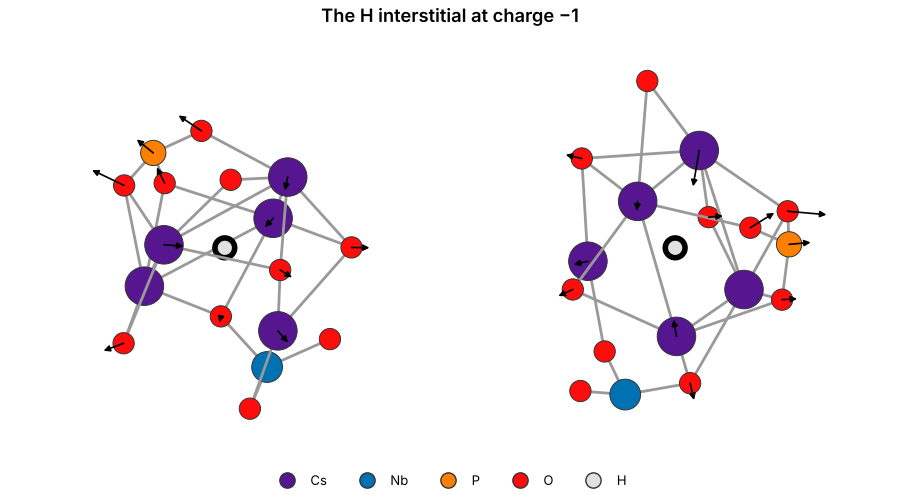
The relaxed atoms within 4.7 Å of the H interstitial at charge −1, in two views. The defect's own atom has a thick black ring. An arrow starts at an atom's new place and shows the move that brought it there, 4 times enlarged, where that is over 0.1 Å.

### All the dopants' energies

| Dopant | Charge | O-rich (eV) | O-poor (eV) | Error bar (eV) |
|---|---|---|---|---|
| Ge-on-V substitute | +1 | 0.10 | 0.26 | 0.18 |
| Ge-on-V substitute | 0 | 0.53 | 0.69 | 0.01 |
| Ge-on-V substitute | −1 | 1.90 | 2.06 | 0.02 |
| Ca-on-Na substitute | +1 | −1.50 | −2.38 | 0.02 |
| Ca-on-Na substitute | 0 | 2.79 | 1.91 | 0.01 |
| Ca-on-Na substitute | −1 | 7.72 | 6.83 | 0.07 |
| Si-on-P substitute | +1 | −0.39 | −0.72 | 0.16 |
| Si-on-P substitute | 0 | 0.11 | −0.23 | 0.01 |
| Si-on-P substitute | −1 | 1.71 | 1.37 | 0.02 |
| Ti-on-Nb substitute | +1 | 0.39 | 0.06 | 0.20 |
| Ti-on-Nb substitute | 0 | 0.94 | 0.61 | 0.02 |
| Ti-on-Nb substitute | −1 | 2.23 | 1.89 | 0.02 |
| W-on-Nb substitute | +1 | −3.24 | −6.11 | 0.02 |
| W-on-Nb substitute | 0 | 0.98 | −1.89 | 0.01 |
| W-on-Nb substitute | −1 | 5.64 | 2.77 | 0.05 |
| Mo-on-V substitute | +1 | −3.54 | −5.67 | 0.02 |
| Mo-on-V substitute | 0 | 0.36 | −1.77 | 0.01 |
| Mo-on-V substitute | −1 | 5.33 | 3.20 | 0.21 |
| H interstitial | +1 | −0.41 | −1.91 | 0.03 |
| H interstitial | 0 | 3.57 | 2.08 | 0.01 |
| H interstitial | −1 | 5.89 | 4.40 | 0.04 |

These are for a Fermi level at the valence band's top. A value that stays negative at the crystal's own Fermi level means that the dopant would alloy with it, or form a compound that wasn't counted.

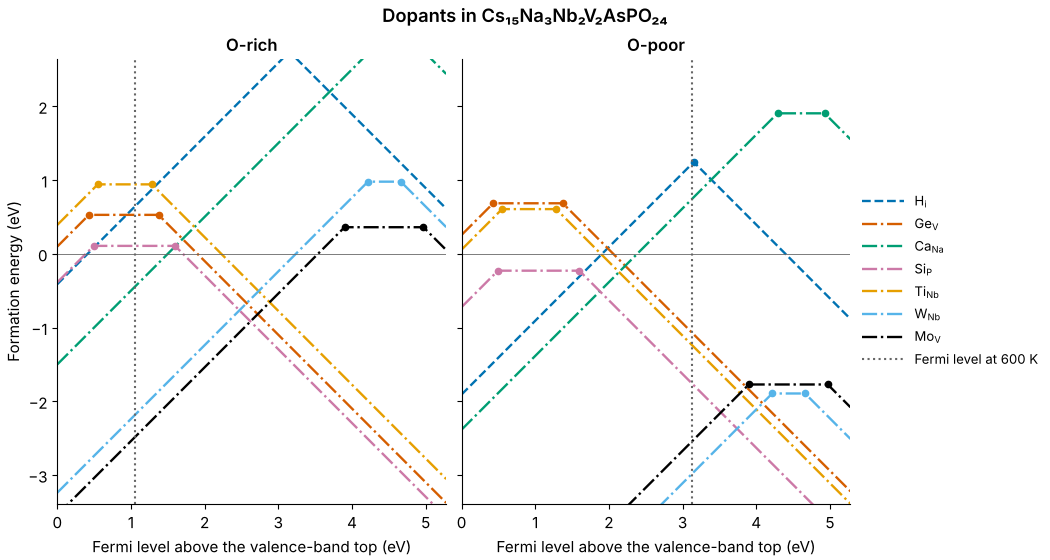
Each dopant's formation energy against the Fermi level, in the lowest of the charge states that gave an energy, under O-rich and O-poor conditions. A line's slope is the charge, and a dot is a transition level. Each dopant is as rich as its element and the binaries that were calculated allow, and its subscript is the site that it takes, or i between the sites. The dotted line is the Fermi level at which the undoped crystal is neutral at 600 K. Lines above 2.6 eV or below −3.4 eV are cut off.

| Dopant | Transition levels (eV above the valence band's top) |
|---|---|
| Ge-on-V substitute | (+1/0) at 0.43 ± 0.18; (0/−1) at 1.37 ± 0.02 (doubtful: partly filled orbitals at +1); at 0 the hole is mainly on a host O |
| Ca-on-Na substitute | (+1/0) at 4.29 ± 0.02; (0/−1) at 4.93 ± 0.07; at 0 the electron is mainly on a host V |
| Si-on-P substitute | (+1/0) at 0.49 ± 0.16; (0/−1) at 1.60 ± 0.02 (doubtful: partly filled orbitals at +1); at 0 the hole is mainly on a host O |
| Ti-on-Nb substitute | (+1/0) at 0.55 ± 0.20; (0/−1) at 1.28 ± 0.02 (doubtful: partly filled orbitals at +1); at 0 the hole is mainly on a host O |
| W-on-Nb substitute | (+1/0) at 4.22 ± 0.02; (0/−1) at 4.66 ± 0.05 |
| Mo-on-V substitute | (+1/0) at 3.90 ± 0.02; (0/−1) at 4.97 ± 0.21; at −1 an electron is mainly on a host V |
| H interstitial | (+1/−1) at 3.15 ± 0.02 |

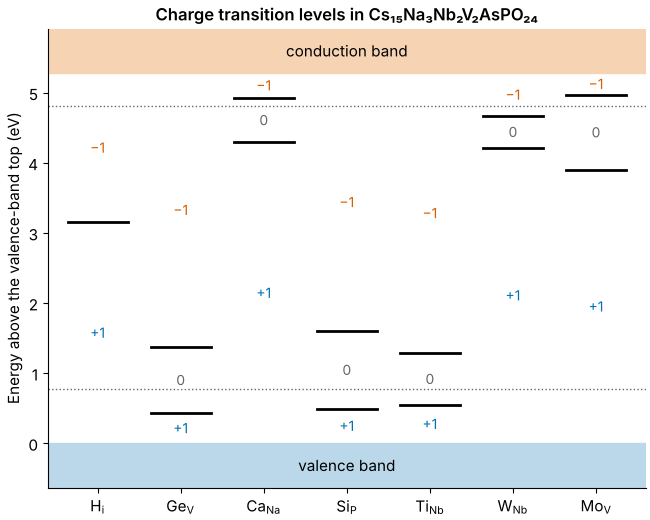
Each dopant's transition levels in the gap, as black bars, with the charge that it takes for a Fermi level between them. Only some charges were tried, so a level can be missing, most of all for a dear defect. One without a bar keeps one of those charges across the gap, and a range too narrow for a label has none. The band edges are HSE06's, and the dotted lines are those of r²SCAN+rVV10.

### What doping would give

For each dopant the neutrality of the crystal was solved again, with 1.0×10¹⁸ of its atoms per cm³ put in whether or not they would dissolve. The native defects reach equilibrium with them at 600 K, and all are then frozen and cooled to 300 K. Where native defects are cheap they take up a dopant's charge, and the carriers stay near the undoped crystal's, which has 5.2×10¹² holes and under 1 electrons per cm³ when O-rich and under 1 holes and under 1 electrons per cm³ when O-poor.

| Dopant | Condition | Fermi level at 600 K (eV) | Commonest native defect (cm⁻³) | Fermi level at 300 K (eV) | Free holes (cm⁻³) | Free electrons (cm⁻³) | Self-trapped carriers (cm⁻³) | The sought free carrier, middle 68% of 150 draws from the error bars |
|---|---|---|---|---|---|---|---|---|
| Ge-on-V substitute | O-rich | 0.92 | V-on-P antisite, 5.3×10²⁰ | 1.10 | 4.5×10² | under 1 | under 1 | holes, 1.5×10² to 4.6×10³ |
| Ge-on-V substitute | O-poor | 2.48 | V-on-P antisite, 5.3×10²⁰ | 2.02 | under 1 | under 1 | under 1 | holes, under 1 |
| Ca-on-Na substitute | O-rich | 1.66 | V-on-P antisite, 5.3×10²⁰ | 2.09 | under 1 | under 1 | under 1 | electrons, under 1 |
| Ca-on-Na substitute | O-poor | 3.77 | V-on-P antisite, 5.3×10²⁰ | 4.03 | under 1 | under 1 | under 1 | electrons, under 1 |
| Si-on-P substitute | O-rich | 1.05 | V-on-P antisite, 5.3×10²⁰ | 0.81 | 2.9×10⁷ | under 1 | under 1 | holes, 1.3×10⁰ to 3.8×10⁸ |
| Si-on-P substitute | O-poor | 2.48 | V-on-P antisite, 5.3×10²⁰ | 2.02 | under 1 | under 1 | under 1 | holes, under 1 |
| Ti-on-Nb substitute | O-rich | 0.92 | V-on-P antisite, 5.3×10²⁰ | 1.01 | 1.4×10⁴ | under 1 | under 1 | holes, 1.4×10³ to 3.6×10⁴ |
| Ti-on-Nb substitute | O-poor | 2.48 | V-on-P antisite, 5.3×10²⁰ | 2.02 | under 1 | under 1 | under 1 | holes, under 1 |
| W-on-Nb substitute | O-rich | 1.66 | V-on-P antisite, 5.3×10²⁰ | 2.09 | under 1 | under 1 | under 1 | electrons, under 1 |
| W-on-Nb substitute | O-poor | 3.77 | V-on-P antisite, 5.3×10²⁰ | 3.99 | under 1 | under 1 | under 1 | electrons, under 1 |
| Mo-on-V substitute | O-rich | 1.66 | V-on-P antisite, 5.3×10²⁰ | 2.09 | under 1 | under 1 | under 1 | electrons, under 1 |
| Mo-on-V substitute | O-poor | 3.77 | V-on-P antisite, 5.3×10²⁰ | 3.83 | under 1 | under 1 | under 1 | electrons, under 1 |
| H interstitial | O-rich | 1.66 | V-on-P antisite, 5.3×10²⁰ | 2.09 | under 1 | under 1 | under 1 | electrons, under 1 |
| H interstitial | O-poor | 3.15 | V-on-P antisite, 5.3×10²⁰ | 3.15 | under 1 | under 1 | under 1 | electrons, under 1 |

### Limits

Each dopant was tried on one site, from one start for each charge, or from two spin states for a second carrier on an anion or in a d shell, and all of hydrogen's charges started from its neutral structure. One that would rather sit elsewhere, or pair with a native defect, could compensate itself, and that wasn't tested. The error bars leave out the cell's size and the functional.

For the Si-on-P substitute at +1 the last hole's orbital lies largely on two host O, 7.0 and 7.4 Å away, so the host may be trapping it rather than the defect; a level that involves such a charge is doubtful, as the charge correction puts the carrier at the defect.

## Optical transitions of the defects in polymorph F2 of Cs₁₅Na₃Nb₂V₂AsPO₂₄

Light moves an electron faster than the atoms can follow. So a defect absorbs at its level's distance from a band plus the energy by which its new charge then relaxes, and emits at that distance less the relaxation of its old one. Each of those relaxation energies needs one charge calculated with the atoms where the other charge had left them.

The supercell of 96 atoms, the settings of VASP's r²SCAN+rVV10, the formation energy and the crystal's chemical potentials are those of the native point defects. There the perfect cell's energy was −1454.6999 eV, and HSE06's band edges gave E_v = −0.199 eV and a gap of 5.28 eV.

In such a cell the atoms screen the old charge q′, and only the electrons screen the new one, q. A unit charge's images cost 0.5530 eV with the electronic permittivity (as DFT gave it for the dielectric response, with principal values of 2.90, 2.92 and 2.92) and 0.1913 eV with the static one, so the relaxed atoms hold a charge p = −q′(1 − 0.1913/0.5530). After Gake, Kumagai, Freysoldt and Oba, the correction is then the old charge's own, less 0.5530(q′ + p)², plus 0.5530(q + p)², less (q + p)C + (q − q′)C′. C is the constant by which the sudden change of potential at the far atoms differs from a point charge's, and C′ is the old charge's such constant, from its table. That point charge is put on the atom with the largest share of the orbital, if that is over a quarter, and otherwise on the defect. A transition's error bar has those two constants' scatter and the two states' change with k. Levels in the gap were taken with common defects first. The list needn't be complete, and some of its defects may be rare.

### The O vacancy (+2/+1)

Among the native defects, the two relaxed states gave these values.

| State | E_defect − E_perfect (eV) | Far atoms' constant (V) | E_corr (eV) | E_f against the pure elements, at E_F = 0 (eV) |
|---|---|---|---|---|
| O vacancy at +2 | 6.615 | −0.005 | 0.775 | 1.32 |
| O vacancy at +1 | 7.303 | 0.008 | 0.183 | 1.61 |

At charge +2, with the atoms of charge +1, VASP ended with these iterations and levels, in eV.

```
       N       E                     dE             d eps       ncg     rms          rms(c)
...
DAV:  33    -0.144758942797E+04    0.10629E-02   -0.25871E-04   440   0.485E-02    0.186E+00
DAV:  34    -0.144758704189E+04    0.23861E-02   -0.90010E-04   392   0.441E-02    0.151E+00
DAV:  35    -0.144758565359E+04    0.13883E-02   -0.50039E-03   592   0.736E-02    0.713E-01
DAV:  36    -0.144758777844E+04   -0.21249E-02   -0.31972E-03   632   0.884E-02    0.239E-01
DAV:  37    -0.144758878472E+04   -0.10063E-02   -0.12412E-03   544   0.712E-02    0.222E-01
DAV:  38    -0.144758887300E+04   -0.88276E-04   -0.22234E-04   432   0.430E-02
   1 F= -.14475889E+04 E0= -.14475822E+04  d E =-.134063E-01

  free  energy   TOTEN  =     -1447.58887300 eV
  energy  without entropy=    -1447.57546670  energy(sigma->0) =    -1447.58216985

 k-point     1 :       0.2300   -0.2300   -0.2500
  band No.  band energies     occupation
    345       0.2502      2.00000
    346       0.2610      2.00000
    347       0.2755      1.99996
    348       0.2994      1.98524
    349       0.3083      1.92919
    350       0.3148      1.82129
    351       0.3496      0.26431
    352       4.7187      0.00000
    353       4.7533      0.00000
    354       4.8002      0.00000
    355       4.8136      0.00000
    356       4.8214      0.00000
```

This single point took 11 min of wall time on 16 CPU cores. Its potentials at the atoms were these, and are compared with those of the old charge's relaxed cell. Its atoms are O 1 to 47, Na 48 to 53, P 54 to 55, V 56 to 59, As 60 to 61, Nb 62 to 65 and Cs 66 to 95.

```
       1 -76.2394       2 -76.0245       3 -76.1290       4 -76.3396       5 -75.9581
       6 -76.0945       7 -76.0461       8 -76.1468       9 -76.2165      10 -76.0639
      11 -76.0905      12 -76.1855      13 -75.9995      14 -76.1226      15 -76.0199
      16 -77.8634      17 -76.0997      18 -76.0327      19 -76.0990      20 -76.0109
      21 -77.8661      22 -76.1279      23 -75.9162      24 -76.3141      25 -75.9895
      26 -76.1518      27 -76.2756      28 -75.9721      29 -76.1289      30 -75.9861
      31 -76.1435      32 -76.2808      33 -76.0214      34 -76.1612      35 -76.1962
      36 -76.0122      37 -76.1118      38 -76.1506      39 -75.9733      40 -76.0922
      41 -76.1328      42 -77.8125      43 -76.1478      44 -76.0159      45 -76.1461
      46 -76.1350      47 -75.9777      48 -50.8901      49 -50.5437      50 -50.9208
      51 -50.8614      52 -50.9792      53 -50.7179      54 -90.4964      55 -90.4753
      56 -56.5853      57 -56.5650      58 -56.5641      59 -56.5979      60 -57.8500
      61 -59.3184      62 -43.1439      63 -43.0803      64 -43.1247      65 -43.0836
      66 -54.2696      67 -54.0311      68 -53.7681      69 -54.5984      70 -53.7455
      71 -54.4905      72 -54.4351      73 -54.3359      74 -53.8961      75 -53.6886
      76 -54.1826      77 -54.4314      78 -54.3888      79 -54.3818      80 -54.3403
      81 -54.5680      82 -53.7781      83 -53.8373      84 -54.2360      85 -54.1197
      86 -54.4172      87 -54.5293      88 -54.3400      89 -54.6895      90 -53.6978
      91 -54.5038      92 -54.4918      93 -54.5418      94 -54.4131      95 -54.4330
```

Here p = −0.654, and C = 0.241 V with a scatter of 0.228 V, so the correction is 0.183 − 0.5530 × (0.346)² + 0.5530 × (1.346)² − (1.346)(0.241) − (+1)(0.008) = +0.787 eV. Charge +2 then relaxes by (−1447.5822 + (0.787)) − (−1448.0847 + (0.775)) = 0.51 eV.

At charge +1, with the atoms of charge +2, VASP ended with these iterations and levels, in eV.

```
       N       E                     dE             d eps       ncg     rms          rms(c)
...
DAV:  15    -0.144549588100E+04    0.25296E-01   -0.20700E-01  1848   0.100E+00    0.107E+00
DAV:  16    -0.144548709863E+04    0.87824E-02   -0.80139E-02  2024   0.593E-01    0.417E-01
DAV:  17    -0.144548702793E+04    0.70693E-04   -0.18155E-02  1800   0.296E-01    0.329E-01
DAV:  18    -0.144548712858E+04   -0.10064E-03   -0.34409E-03  1776   0.151E-01    0.186E-01
DAV:  19    -0.144548687850E+04    0.25007E-03   -0.35302E-03  1608   0.138E-01    0.794E-02
DAV:  20    -0.144548692428E+04   -0.45773E-04   -0.10823E-03  1208   0.834E-02
   1 F= -.14454869E+04 E0= -.14454869E+04  d E =-.687479E-36  mag=     1.0000

  free  energy   TOTEN  =     -1445.48692428 eV
  energy  without entropy=    -1445.48692428  energy(sigma->0) =    -1445.48692428

 spin component 1
 k-point     1 :       0.2300   -0.2300   -0.2500
  band No.  band energies     occupation
    346       0.3525      1.00000
    347       0.4075      1.00000
    348       0.4179      1.00000
    349       0.4662      1.00000
    350       0.4844      1.00000
    351       3.2548      1.00000
    352       4.0541      0.00000
    353       4.6081      0.00000
    354       4.6361      0.00000
    355       4.6840      0.00000
    356       4.6948      0.00000
    357       4.7103      0.00000
 spin component 2
 k-point     1 :       0.2300   -0.2300   -0.2500
  band No.  band energies     occupation
    345       0.3355      1.00000
    346       0.3529      1.00000
    347       0.4079      1.00000
    348       0.4184      1.00000
    349       0.4666      1.00000
    350       0.4848      1.00000
    351       4.1554      0.00000
    352       4.6096      0.00000
    353       4.6225      0.00000
    354       4.6850      0.00000
    355       4.6953      0.00000
    356       4.7059      0.00000
```

This single point took 4 min of wall time on 16 CPU cores. Its potentials at the atoms were these, and are compared with those of the old charge's relaxed cell. Its atoms are O 1 to 47, Na 48 to 53, P 54 to 55, V 56 to 59, As 60 to 61, Nb 62 to 65 and Cs 66 to 95.

```
       1 -75.9714       2 -76.0109       3 -76.2640       4 -75.9618       5 -76.0117
       6 -76.2155       7 -76.0394       8 -76.2513       9 -76.0781      10 -76.0623
      11 -76.2616      12 -76.0444      13 -76.0770      14 -76.2514      15 -76.0713
      16 -76.8966      17 -76.2618      18 -76.1713      19 -76.2386      20 -76.0667
      21 -76.9241      22 -76.1664      23 -76.0523      24 -75.9750      25 -75.9942
      26 -76.2080      27 -75.9976      28 -75.9074      29 -76.1708      30 -76.0036
      31 -76.2687      32 -76.0284      33 -76.0076      34 -76.1827      35 -76.0501
      36 -76.0056      37 -76.2358      38 -76.2170      39 -76.0963      40 -76.2114
      41 -76.2405      42 -76.9274      43 -76.1046      44 -76.0752      45 -76.2767
      46 -76.2004      47 -76.0238      48 -51.0761      49 -50.7399      50 -50.6993
      51 -50.9121      52 -50.7804      53 -50.8941      54 -90.3235      55 -90.3191
      56 -56.7013      57 -56.6855      58 -56.7085      59 -56.6522      60 -57.9910
      61 -58.0355      62 -43.1501      63 -43.1530      64 -43.1244      65 -43.1745
      66 -54.3914      67 -53.9273      68 -53.9024      69 -54.1952      70 -53.9574
      71 -54.6191      72 -54.1587      73 -54.5599      74 -53.9304      75 -53.8536
      76 -54.3099      77 -54.6186      78 -54.6116      79 -54.3861      80 -54.6178
      81 -54.3838      82 -53.9648      83 -54.0842      84 -54.3728      85 -53.9365
      86 -54.5374      87 -54.5281      88 -54.6011      89 -54.3182      90 -53.8507
      91 -54.2901      92 -54.6697      93 -54.4458      94 -54.0933      95 -54.3790
```

Here p = −1.308, and C = −0.014 V with a scatter of 0.030 V, so the correction is 0.775 − 0.5530 × (0.692)² + 0.5530 × (−0.308)² − (−0.308)(−0.014) − (−1)(−0.005) = +0.554 eV. Charge +1 then relaxes by (−1445.4869 + (0.554)) − (−1447.3966 + (0.183)) = 2.28 eV.

The level is the difference of the two formation energies, 1.61 − (1.32) = 0.30 eV above the valence band. Between the two relaxed structures the atoms move by ΔQ = √(Σ m Δr²) = 6.23 amu^½ Å, and the furthest by 0.36 Å. ΔQ counts only the supercell's atoms, so the frequency takes the relaxation energies E′ before any correction, 0.502 eV at charge +2 and 1.910 eV at +1. Taking that one coordinate as harmonic, ħω = ħ√(2E′)/ΔQ is then 10.4 and 20.3 meV. The Huang–Rhys factors, the corrected energies over those, are 49.4 and 112.3. An emission band's width is √(8 ln 2) S_g ħω_g √(coth(ħω_e/2kT)/S_e), where g is the state that it ends in and e the one that it starts from.

| The carrier comes from or goes to the | Zero-phonon line (eV) | Absorption (eV) | Emission (eV) | Width at 300 K (eV) |
|---|---|---|---|---|
| conduction band | 5.28 − 0.30 = 4.98 | 4.98 + 0.51 = 5.50 ± 0.31 | 4.98 − 2.28 = 2.70 ± 0.07 | 1.71 |
| valence band | 0.30 | 0.30 + 2.28 = 2.58 ± 0.07 | 0.30 − 0.51 = −0.22 ± 0.31 (so no light) |  |

### The O vacancy (+1/0)

Among the native defects, the two relaxed states gave these values.

| State | E_defect − E_perfect (eV) | Far atoms' constant (V) | E_corr (eV) | E_f against the pure elements, at E_F = 0 (eV) |
|---|---|---|---|---|
| O vacancy at +1 | 7.303 | 0.008 | 0.183 | 1.61 |
| O vacancy at 0 | 8.859 | 0.000 | 0.000 | 3.18 |

At charge +1, with the atoms of charge 0, VASP ended with these iterations and levels, in eV.

```
       N       E                     dE             d eps       ncg     rms          rms(c)
...
DAV:  21    -0.144681182171E+04   -0.41456E-03   -0.66750E-03  1696   0.178E-01    0.298E-01
DAV:  22    -0.144681105664E+04    0.76507E-03   -0.24711E-03  1568   0.132E-01    0.269E-01
DAV:  23    -0.144681094953E+04    0.10712E-03   -0.31117E-03  1184   0.954E-02    0.366E-01
DAV:  24    -0.144681127862E+04   -0.32909E-03   -0.11990E-03  1136   0.815E-02    0.465E-01
DAV:  25    -0.144681077623E+04    0.50239E-03   -0.47674E-04   952   0.503E-02    0.235E-01
DAV:  26    -0.144681092693E+04   -0.15071E-03   -0.29240E-04   832   0.418E-02
   1 F= -.14468109E+04 E0= -.14468088E+04  d E =-.423030E-02  mag=     1.0000

  free  energy   TOTEN  =     -1446.81092693 eV
  energy  without entropy=    -1446.80669663  energy(sigma->0) =    -1446.80881178

 spin component 1
 k-point     1 :       0.2300   -0.2300   -0.2500
  band No.  band energies     occupation
    346       0.3516      1.00000
    347       0.3688      1.00000
    348       0.3987      1.00000
    349       0.4177      1.00000
    350       0.4657      1.00000
    351       0.4735      1.00000
    352       4.5310      0.00000
    353       4.7583      0.00000
    354       4.7845      0.00000
    355       4.8260      0.00000
    356       4.8462      0.00000
    357       4.8522      0.00000
 spin component 2
 k-point     1 :       0.2300   -0.2300   -0.2500
  band No.  band energies     occupation
    345       0.3933      1.00000
    346       0.4105      1.00000
    347       0.4284      1.00000
    348       0.4927      0.99958
    349       0.5051      0.99312
    350       0.5190      0.93024
    351       0.5601      0.07706
    352       4.6756      0.00000
    353       4.7661      0.00000
    354       4.7962      0.00000
    355       4.8347      0.00000
    356       4.8470      0.00000
```

This single point took 9 min of wall time on 16 CPU cores. Its potentials at the atoms were these, and are compared with those of the old charge's relaxed cell. Its atoms are O 1 to 47, Na 48 to 53, P 54 to 55, V 56 to 59, As 60 to 61, Nb 62 to 65 and Cs 66 to 95.

```
       1 -75.9830       2 -76.1304       3 -76.0708       4 -76.1077       5 -76.0579
       6 -76.0643       7 -76.1432       8 -76.0705       9 -75.9900      10 -76.1418
      11 -76.0622      12 -75.9783      13 -76.0416      14 -76.0321      15 -76.0451
      16 -77.1406      17 -76.0057      18 -76.0209      19 -76.0898      20 -75.9836
      21 -77.0959      22 -76.1365      23 -75.8988      24 -76.0951      25 -76.1103
      26 -76.0806      27 -76.0211      28 -76.0865      29 -76.0848      30 -76.0998
      31 -76.0482      32 -76.1578      33 -76.1212      34 -76.1243      35 -75.9370
      36 -76.0491      37 -76.0923      38 -76.0789      39 -75.9506      40 -76.0691
      41 -76.0535      42 -77.0405      43 -76.1612      44 -75.9906      45 -76.1291
      46 -76.0786      47 -75.9282      48 -50.8148      49 -50.5894      50 -51.0211
      51 -50.8401      52 -50.9846      53 -50.7571      54 -90.3257      55 -90.3049
      56 -56.5334      57 -56.5531      58 -56.5124      59 -56.5717      60 -57.8608
      61 -58.6991      62 -43.2338      63 -43.0744      64 -43.2358      65 -43.0968
      66 -54.3163      67 -54.1168      68 -53.7412      69 -54.7817      70 -53.7787
      71 -54.4520      72 -54.6579      73 -54.3400      74 -53.9298      75 -53.6378
      76 -54.2234      77 -54.3973      78 -54.3297      79 -54.4538      80 -54.3434
      81 -54.6269      82 -53.8287      83 -53.7220      84 -54.2728      85 -54.2210
      86 -54.4202      87 -54.6680      88 -54.3069      89 -54.7492      90 -53.6490
      91 -54.6287      92 -54.4576      93 -54.6309      94 -54.6212      95 -54.5364
```

Here p = 0.000, and C = 0.080 V with a scatter of 0.080 V, so the correction is 0.000 − 0.5530 × (0.000)² + 0.5530 × (1.000)² − (1.000)(0.080) − (+1)(0.000) = +0.473 eV. Charge +1 then relaxes by (−1446.8088 + (0.473)) − (−1447.3966 + (0.183)) = 0.88 eV.

At charge 0, with the atoms of charge +1, VASP ended with these iterations and levels, in eV.

```
       N       E                     dE             d eps       ncg     rms          rms(c)
...
DAV:   4    -0.144509145521E+04    0.67651E-01   -0.61344E-01  1040   0.212E+00    0.223E+00
DAV:   5    -0.144508977411E+04    0.16811E-02   -0.83593E-02   968   0.633E-01    0.116E+00
DAV:   6    -0.144508616788E+04    0.36062E-02   -0.41879E-02  1080   0.541E-01    0.563E-01
DAV:   7    -0.144508537927E+04    0.78861E-03   -0.97238E-03   928   0.217E-01    0.296E-01
DAV:   8    -0.144508506779E+04    0.31147E-03   -0.21844E-03   704   0.112E-01    0.128E-01
DAV:   9    -0.144508504823E+04    0.19561E-04   -0.55056E-04   536   0.653E-02
   1 F= -.14450850E+04 E0= -.14450850E+04  d E =-.669318E-16

  free  energy   TOTEN  =     -1445.08504823 eV
  energy  without entropy=    -1445.08504823  energy(sigma->0) =    -1445.08504823

 k-point     1 :       0.2300   -0.2300   -0.2500
  band No.  band energies     occupation
    346       0.3807      2.00000
    347       0.4090      2.00000
    348       0.5861      2.00000
    349       0.6675      2.00000
    350       0.9850      2.00000
    351       2.9412      2.00000
    352       4.5607      0.00000
    353       4.5994      0.00000
    354       4.6369      0.00000
    355       4.6597      0.00000
    356       4.6663      0.00000
    357       4.6919      0.00000
```

This single point took 6 min of wall time on 16 CPU cores. Its potentials at the atoms were these, and are compared with those of the old charge's relaxed cell. Its atoms are O 1 to 47, Na 48 to 53, P 54 to 55, V 56 to 59, As 60 to 61, Nb 62 to 65 and Cs 66 to 95.

```
       1 -76.0461       2 -76.0507       3 -76.3345       4 -76.0345       5 -76.0306
       6 -76.2795       7 -76.0590       8 -76.2879       9 -76.1806      10 -76.0988
      11 -76.2843      12 -76.1281      13 -76.1714      14 -76.2916      15 -76.1706
      16 -75.1192      17 -76.3010      18 -76.2506      19 -76.3070      20 -76.1530
      21 -75.1850      22 -76.2516      23 -76.1689      24 -76.0492      25 -76.0518
      26 -76.2853      27 -76.0812      28 -75.9902      29 -76.2404      30 -76.0782
      31 -76.2966      32 -76.0848      33 -76.0771      34 -76.2142      35 -76.1137
      36 -76.0904      37 -76.3250      38 -76.2474      39 -76.1888      40 -76.2808
      41 -76.2746      42 -75.1325      43 -76.1847      44 -76.1841      45 -76.3607
      46 -76.2838      47 -76.1056      48 -51.1688      49 -50.8244      50 -50.6394
      51 -51.0394      52 -50.3714      53 -50.9825      54 -90.4231      55 -90.4076
      56 -56.7224      57 -56.7479      58 -56.7412      59 -56.7091      60 -58.0963
      61 -55.9959      62 -43.1924      63 -43.2405      64 -43.1952      65 -43.2896
      66 -54.5188      67 -53.7889      68 -53.9957      69 -54.2277      70 -54.0314
      71 -54.7123      72 -54.3067      73 -54.6163      74 -54.0971      75 -53.9657
      76 -54.4297      77 -54.7177      78 -54.7151      79 -54.3019      80 -54.7291
      81 -54.2034      82 -54.0689      83 -54.1314      84 -54.4810      85 -53.7819
      86 -54.6200      87 -54.5300      88 -54.6074      89 -54.2579      90 -53.9406
      91 -54.2100      92 -54.7782      93 -54.5516      94 -54.1816      95 -54.3963
```

Here p = −0.654, and C = −0.015 V with a scatter of 0.027 V, so the correction is 0.183 − 0.5530 × (0.346)² + 0.5530 × (−0.654)² − (−0.654)(−0.015) − (−1)(0.008) = +0.352 eV. Charge 0 then relaxes by (−1445.0850 + (0.352)) − (−1445.8412 + (0.000)) = 1.11 eV.

The level is the difference of the two formation energies, 3.18 − (1.61) = 1.57 eV above the valence band. Between the two relaxed structures the atoms move by ΔQ = √(Σ m Δr²) = 4.64 amu^½ Å, and the furthest by 0.18 Å. ΔQ counts only the supercell's atoms, so the frequency takes the relaxation energies E′ before any correction, 0.588 eV at charge +1 and 0.756 eV at 0. Taking that one coordinate as harmonic, ħω = ħ√(2E′)/ΔQ is then 15.1 and 17.1 meV. The Huang–Rhys factors, the corrected energies over those, are 58.1 and 64.7. An emission band's width is √(8 ln 2) S_g ħω_g √(coth(ħω_e/2kT)/S_e), where g is the state that it ends in and e the one that it starts from.

| The carrier comes from or goes to the | Zero-phonon line (eV) | Absorption (eV) | Emission (eV) | Width at 300 K (eV) |
|---|---|---|---|---|
| conduction band | 5.28 − 1.57 = 3.71 | 3.71 + 0.88 = 4.59 ± 0.09 | 3.71 − 1.11 = 2.60 ± 0.04 | 0.64 |
| valence band | 1.57 | 1.57 + 1.11 = 2.68 ± 0.04 | 1.57 − 0.88 = 0.69 ± 0.09 | 0.45 |

### The O interstitial (0/−1)

Among the native defects, the two relaxed states gave these values.

| State | E_defect − E_perfect (eV) | Far atoms' constant (V) | E_corr (eV) | E_f against the pure elements, at E_F = 0 (eV) |
|---|---|---|---|---|
| O interstitial at 0 | −5.360 | 0.000 | 0.000 | 0.32 |
| O interstitial at −1 | −3.202 | −0.035 | 0.156 | 2.83 |

At charge 0, with the atoms of charge −1, VASP ended with these iterations and levels, in eV.

```
       N       E                     dE             d eps       ncg     rms          rms(c)
...
DAV:  18    -0.145816323135E+04    0.33709E-02   -0.39784E-03   776   0.106E-01    0.371E-01
DAV:  19    -0.145816426408E+04   -0.10327E-02   -0.16693E-02   848   0.128E-01    0.447E-01
DAV:  20    -0.145816347127E+04    0.79281E-03   -0.21170E-03   632   0.728E-02    0.361E-01
DAV:  21    -0.145816320453E+04    0.26674E-03   -0.21579E-03   544   0.512E-02    0.234E-01
DAV:  22    -0.145816327092E+04   -0.66382E-04   -0.24576E-03   480   0.510E-02    0.211E-01
DAV:  23    -0.145816323375E+04    0.37162E-04   -0.92610E-04   480   0.503E-02
   1 F= -.14581632E+04 E0= -.14581591E+04  d E =-.822747E-02

  free  energy   TOTEN  =     -1458.16323375 eV
  energy  without entropy=    -1458.15500628  energy(sigma->0) =    -1458.15912002

 k-point     1 :       0.2300   -0.2300   -0.2500
  band No.  band energies     occupation
    352       0.2693      2.00000
    353       0.2832      2.00000
    354       0.2991      2.00000
    355       0.3346      1.99299
    356       0.3444      1.95480
    357       0.3486      1.91252
    358       0.3936      0.13968
    359       4.6793      0.00000
    360       4.7129      0.00000
    361       4.7519      0.00000
    362       4.7827      0.00000
    363       4.7921      0.00000
```

This single point took 9 min of wall time on 16 CPU cores. Its potentials at the atoms were these, and are compared with those of the old charge's relaxed cell. Its atoms are O 1 to 49, Na 50 to 55, P 56 to 57, V 58 to 61, As 62 to 63, Nb 64 to 67 and Cs 68 to 97.

```
       1 -76.1532       2 -76.0075       3 -76.1330       4 -76.2032       5 -75.9686
       6 -76.0920       7 -76.0220       8 -76.1452       9 -76.2218      10 -76.0491
      11 -76.1575      12 -76.1013      13 -75.9273      14 -76.2531      15 -76.1243
      16 -75.9999      17 -76.1579      18 -76.1525      19 -76.0359      20 -76.0994
      21 -76.3232      22 -76.2889      23 -76.1361      24 -75.9330      25 -76.1717
      26 -76.0247      27 -76.2587      28 -76.1440      29 -75.9706      30 -76.1652
      31 -76.0173      32 -76.1456      33 -76.2530      34 -76.0594      35 -76.1541
      36 -76.2681      37 -76.1563      38 -76.1545      39 -76.1626      40 -76.3713
      41 -76.0475      42 -76.1964      43 -76.1364      44 -76.1978      45 -75.9992
      46 -76.1472      47 -76.1861      48 -77.5972      49 -77.2362      50 -50.8815
      51 -50.6148      52 -50.8345      53 -51.0119      54 -50.7209      55 -50.8479
      56 -90.4515      57 -90.4539      58 -56.5991      59 -56.5866      60 -56.6117
      61 -56.6619      62 -57.8838      63 -57.9922      64 -43.1276      65 -43.7950
      66 -43.1335      67 -43.0653      68 -54.2915      69 -53.8726      70 -53.8580
      71 -54.3412      72 -53.7259      73 -54.4108      74 -54.4200      75 -54.3718
      76 -53.9181      77 -53.8284      78 -54.3607      79 -54.6891      80 -54.3822
      81 -54.1997      82 -54.4196      83 -54.3212      84 -53.8432      85 -53.9048
      86 -54.3241      87 -53.8380      88 -54.4475      89 -54.4538      90 -54.6749
      91 -54.0281      92 -53.8440      93 -54.1755      94 -54.5553      95 -54.7269
      96 -54.1829      97 -54.5590
```

Here p = 0.654, and C = 0.106 V with a scatter of 0.088 V, so the correction is 0.156 − 0.5530 × (−0.346)² + 0.5530 × (0.654)² − (0.654)(0.106) − (+1)(−0.035) = +0.292 eV. Charge 0 then relaxes by (−1458.1591 + (0.292)) − (−1460.0594 + (0.000)) = 2.19 eV. At these atoms the hole is spread widely enough to count as a band's, so the defect's own relaxation energy may be larger than this.

At charge −1, with the atoms of charge 0, VASP ended with these iterations and levels, in eV.

```
       N       E                     dE             d eps       ncg     rms          rms(c)
...
DAV:  27    -0.145524884031E+04   -0.34940E-03   -0.12866E-03  1176   0.754E-02    0.349E-01
DAV:  28    -0.145524920541E+04   -0.36510E-03   -0.14039E-03  1224   0.808E-02    0.302E-01
DAV:  29    -0.145524964487E+04   -0.43946E-03   -0.29187E-03  1336   0.949E-02    0.254E-01
DAV:  30    -0.145524998362E+04   -0.33875E-03   -0.12251E-03  1048   0.696E-02    0.260E-01
DAV:  31    -0.145525016650E+04   -0.18288E-03   -0.24393E-03  1304   0.103E-01    0.184E-01
DAV:  32    -0.145525029482E+04   -0.12832E-03   -0.25724E-04   880   0.517E-02
   1 F= -.14552503E+04 E0= -.14552501E+04  d E =-.325555E-03  mag=     1.0000

  free  energy   TOTEN  =     -1455.25029482 eV
  energy  without entropy=    -1455.24996927  energy(sigma->0) =    -1455.25013204

 spin component 1
 k-point     1 :       0.2300   -0.2300   -0.2500
  band No.  band energies     occupation
    353       0.5130      1.00000
    354       0.5224      1.00000
    355       0.5509      1.00000
    356       0.5585      1.00000
    357       0.7343      1.00000
    358       4.9056      0.99613
    359       4.9810      0.00387
    360       5.0114      0.00000
    361       5.0378      0.00000
    362       5.0707      0.00000
    363       5.0857      0.00000
    364       5.0989      0.00000
 spin component 2
 k-point     1 :       0.2300   -0.2300   -0.2500
  band No.  band energies     occupation
    352       0.5045      1.00000
    353       0.5117      1.00000
    354       0.5216      1.00000
    355       0.5482      1.00000
    356       0.5552      1.00000
    357       0.7686      1.00000
    358       5.0191      0.00000
    359       5.1948      0.00000
    360       5.2264      0.00000
    361       5.2422      0.00000
    362       5.2921      0.00000
    363       5.3113      0.00000
```

This single point took 11 min of wall time on 16 CPU cores. Its potentials at the atoms were these, and are compared with those of the old charge's relaxed cell. Its atoms are O 1 to 49, Na 50 to 55, P 56 to 57, V 58 to 61, As 62 to 63, Nb 64 to 67 and Cs 68 to 97.

```
       1 -75.9428       2 -76.1996       3 -75.7681       4 -75.9816       5 -76.1345
       6 -75.7423       7 -76.2108       8 -75.7699       9 -76.0925      10 -76.2241
      11 -75.8103      12 -75.9094      13 -76.2083      14 -76.3786      15 -75.7690
      16 -76.1451      17 -76.2816      18 -75.7879      19 -76.2507      20 -75.7689
      21 -76.1259      22 -76.3377      23 -75.7627      24 -76.0732      25 -75.9798
      26 -76.2152      27 -75.7616      28 -75.9783      29 -76.1539      30 -75.7472
      31 -76.2052      32 -75.7766      33 -76.0013      34 -76.2527      35 -75.7979
      36 -75.9214      37 -76.1790      38 -76.3556      39 -75.7589      40 -76.4715
      41 -76.3026      42 -75.7667      43 -76.2571      44 -75.7685      45 -76.1855
      46 -76.3385      47 -75.7730      48 -77.7182      49 -77.5807      50 -50.7993
      51 -50.6561      52 -50.7966      53 -50.8176      54 -50.7209      55 -50.8187
      56 -90.3224      57 -90.2913      58 -55.9620      59 -55.9062      60 -55.9514
      61 -55.9024      62 -58.1221      63 -58.1222      64 -43.3209      65 -43.6060
      66 -43.3328      67 -43.2522      68 -54.5643      69 -53.9043      70 -53.6850
      71 -54.4700      72 -53.7908      73 -54.4922      74 -54.5900      75 -54.2875
      76 -54.0842      77 -53.6728      78 -54.5193      79 -54.4603      80 -54.5776
      81 -54.3915      82 -54.3718      83 -54.6030      84 -53.9287      85 -53.7870
      86 -54.6199      87 -53.8554      88 -54.3853      89 -54.5698      90 -54.3399
      91 -54.1825      92 -53.6993      93 -54.4680      94 -54.5138      95 -54.5709
      96 -54.4926      97 -54.2085
```

Here p = 0.000, and C = −0.144 V with a scatter of 0.164 V, so the correction is 0.000 − 0.5530 × (0.000)² + 0.5530 × (−1.000)² − (−1.000)(−0.144) − (−1)(0.000) = +0.409 eV. Charge −1 then relaxes by (−1455.2501 + (0.409)) − (−1457.9022 + (0.156)) = 2.91 eV. At these atoms the electron is spread widely enough to count as a band's, so the defect's own relaxation energy may be larger than this.

The level is the difference of the two formation energies, 2.83 − (0.32) = 2.51 eV above the valence band. No band shape: the two structures differ by up to 1.1 Å, by a rebuilding or a change of site, so absorption and emission needn't belong to one cycle. A carrier spread out at the other charge's atoms, so the marked energies may be only bounds, with no band shape.

| The carrier comes from or goes to the | Zero-phonon line (eV) | Absorption (eV) | Emission (eV) | Width at 300 K (eV) |
|---|---|---|---|---|
| conduction band | 5.28 − 2.51 = 2.77 | 2.77 + 2.19 = 4.96 ± 0.09 or more | 2.77 − 2.91 = −0.14 ± 0.17 or less (so no light) |  |
| valence band | 2.51 | 2.51 + 2.91 = 5.42 ± 0.17 or more | 2.51 − 2.19 = 0.32 ± 0.09 or less |  |

### The O interstitial (−1/−2)

Among the native defects, the two relaxed states gave these values.

| State | E_defect − E_perfect (eV) | Far atoms' constant (V) | E_corr (eV) | E_f against the pure elements, at E_F = 0 (eV) |
|---|---|---|---|---|
| O interstitial at −1 | −3.202 | −0.035 | 0.156 | 2.83 |
| O interstitial at −2 | −1.019 | −0.030 | 0.704 | 5.76 |

At charge −1, with the atoms of charge −2, VASP ended with these iterations and levels, in eV.

```
       N       E                     dE             d eps       ncg     rms          rms(c)
...
DAV:  16    -0.145707560675E+04    0.71078E-02   -0.52754E-02  1992   0.509E-01    0.470E-01
DAV:  17    -0.145707468591E+04    0.92084E-03   -0.23122E-02  1760   0.293E-01    0.295E-01
DAV:  18    -0.145707474743E+04   -0.61523E-04   -0.48451E-03  1816   0.167E-01    0.212E-01
DAV:  19    -0.145707442330E+04    0.32413E-03   -0.12513E-03  1392   0.896E-02    0.137E-01
DAV:  20    -0.145707421243E+04    0.21087E-03   -0.19792E-03  1624   0.117E-01    0.731E-02
DAV:  21    -0.145707416756E+04    0.44870E-04   -0.79393E-04  1136   0.732E-02
   1 F= -.14570742E+04 E0= -.14570742E+04  d E =-.862925E-13  mag=     1.0000

  free  energy   TOTEN  =     -1457.07416756 eV
  energy  without entropy=    -1457.07416756  energy(sigma->0) =    -1457.07416756

 spin component 1
 k-point     1 :       0.2300   -0.2300   -0.2500
  band No.  band energies     occupation
    353       0.4588      1.00000
    354       0.5414      1.00000
    355       0.5492      1.00000
    356       0.5665      1.00000
    357       0.5817      1.00000
    358       0.5882      1.00000
    359       4.6382      0.00000
    360       4.6774      0.00000
    361       4.7104      0.00000
    362       4.7365      0.00000
    363       4.7492      0.00000
    364       4.7652      0.00000
 spin component 2
 k-point     1 :       0.2300   -0.2300   -0.2500
  band No.  band energies     occupation
    352       0.5166      1.00000
    353       0.5513      1.00000
    354       0.5591      1.00000
    355       0.5799      1.00000
    356       0.5958      1.00000
    357       0.6157      1.00000
    358       0.8725      0.00000
    359       4.6384      0.00000
    360       4.6775      0.00000
    361       4.7105      0.00000
    362       4.7367      0.00000
    363       4.7494      0.00000
```

This single point took 6 min of wall time on 16 CPU cores. Its potentials at the atoms were these, and are compared with those of the old charge's relaxed cell. Its atoms are O 1 to 49, Na 50 to 55, P 56 to 57, V 58 to 61, As 62 to 63, Nb 64 to 67 and Cs 68 to 97.

```
       1 -75.8510       2 -76.0819       3 -76.1625       4 -75.8938       5 -76.0357
       6 -76.1378       7 -76.0791       8 -76.2012       9 -75.9531      10 -76.1222
      11 -76.2160      12 -75.8924      13 -75.9406      14 -76.2589      15 -76.1480
      16 -76.0072      17 -76.2196      18 -76.1892      19 -76.1160      20 -76.1567
      21 -75.9953      22 -76.2328      23 -76.1798      24 -75.9347      25 -75.8994
      26 -76.0890      27 -76.2832      28 -75.8481      29 -76.0211      30 -76.1934
      31 -76.1062      32 -76.1910      33 -75.8682      34 -76.1134      35 -76.1970
      36 -75.8974      37 -75.9301      38 -76.2214      39 -76.2325      40 -75.9169
      41 -76.1012      42 -76.2387      43 -76.1479      44 -76.2092      45 -75.9953
      46 -76.2114      47 -76.1925      48 -76.7189      49 -75.9576      50 -50.8415
      51 -50.6938      52 -50.8666      53 -51.2477      54 -50.7740      55 -50.9109
      56 -90.2346      57 -90.1800      58 -56.6466      59 -56.6359      60 -56.6597
      61 -56.6878      62 -57.9593      63 -58.0183      64 -43.1989      65 -43.6699
      66 -43.2019      67 -43.0695      68 -54.3493      69 -53.9641      70 -53.7919
      71 -54.2847      72 -53.8037      73 -54.4522      74 -54.5241      75 -54.4108
      76 -53.8688      77 -53.8364      78 -54.3288      79 -54.7074      80 -54.3572
      81 -54.3592      82 -54.4550      83 -54.3271      84 -53.9050      85 -53.8884
      86 -54.2757      87 -53.9414      88 -54.4635      89 -54.5290      90 -54.7348
      91 -54.0225      92 -53.7745      93 -54.1528      94 -54.5696      95 -54.7189
      96 -54.2245      97 -54.4454
```

Here p = 1.308, and C = 0.048 V with a scatter of 0.039 V, so the correction is 0.704 − 0.5530 × (−0.692)² + 0.5530 × (0.308)² − (0.308)(0.048) − (+1)(−0.030) = +0.508 eV. Charge −1 then relaxes by (−1457.0742 + (0.508)) − (−1457.9022 + (0.156)) = 1.18 eV.

At charge −2, with the atoms of charge −1, VASP ended with these iterations and levels, in eV.

```
       N       E                     dE             d eps       ncg     rms          rms(c)
...
DAV:   3    -0.145456249227E+04    0.90059E-01   -0.31214E+00  1000   0.394E+00    0.475E+00
DAV:   4    -0.145446534123E+04    0.97151E-01   -0.73530E-01  1032   0.222E+00    0.169E+00
DAV:   5    -0.145446582610E+04   -0.48487E-03   -0.88826E-02   984   0.666E-01    0.971E-01
DAV:   6    -0.145446168231E+04    0.41438E-02   -0.39939E-02  1048   0.487E-01    0.310E-01
DAV:   7    -0.145446110941E+04    0.57290E-03   -0.73009E-03   920   0.209E-01    0.172E-01
DAV:   8    -0.145446096165E+04    0.14776E-03   -0.16077E-03   720   0.105E-01
   1 F= -.14544610E+04 E0= -.14544610E+04  d E =-.787209E-39

  free  energy   TOTEN  =     -1454.46096165 eV
  energy  without entropy=    -1454.46096165  energy(sigma->0) =    -1454.46096165

 k-point     1 :       0.2300   -0.2300   -0.2500
  band No.  band energies     occupation
    353       1.1164      2.00000
    354       1.6984      2.00000
    355       1.7681      2.00000
    356       2.1183      2.00000
    357       2.6773      2.00000
    358       3.9524      2.00000
    359       4.4833      0.00000
    360       4.5008      0.00000
    361       4.5684      0.00000
    362       4.5900      0.00000
    363       4.6131      0.00000
    364       4.6505      0.00000
```

This single point took 5 min of wall time on 16 CPU cores. Its potentials at the atoms were these, and are compared with those of the old charge's relaxed cell. Its atoms are O 1 to 49, Na 50 to 55, P 56 to 57, V 58 to 61, As 62 to 63, Nb 64 to 67 and Cs 68 to 97.

```
       1 -75.7679       2 -76.3947       3 -76.3772       4 -75.8923       5 -76.3377
       6 -76.3893       7 -76.4271       8 -76.2915       9 -76.0639      10 -76.3252
      11 -76.3964      12 -75.9581      13 -76.1982      14 -76.3614      15 -76.3166
      16 -76.1730      17 -76.2672      18 -76.3290      19 -76.4192      20 -76.4502
      21 -74.7862      22 -76.4081      23 -76.3743      24 -76.1713      25 -75.9045
      26 -76.2865      27 -76.2606      28 -75.7603      29 -76.3171      30 -76.3304
      31 -76.3045      32 -76.3515      33 -75.6653      34 -76.2563      35 -76.3257
      36 -75.7523      37 -74.4199      38 -76.4129      39 -76.2810      40 -74.9239
      41 -76.4725      42 -76.1816      43 -76.2661      44 -76.3197      45 -76.1733
      46 -76.5635      47 -76.3831      48 -73.2787      49 -73.0244      50 -51.0838
      51 -51.0454      52 -51.1352      53 -49.8015      54 -50.9869      55 -51.2465
      56 -90.2958      57 -90.0649      58 -56.7185      59 -56.8714      60 -56.7940
      61 -56.7763      62 -58.2827      63 -58.1487      64 -43.4998      65 -41.8004
      66 -43.4221      67 -43.2838      68 -54.6612      69 -54.2082      70 -53.3871
      71 -54.1818      72 -54.2207      73 -54.3798      74 -54.8638      75 -54.7102
      76 -53.6665      77 -54.0018      78 -54.2053      79 -54.2830      80 -54.3499
      81 -54.2472      82 -54.8438      83 -53.6650      84 -54.2864      85 -54.0557
      86 -54.5426      87 -54.1033      88 -53.9058      89 -54.8278      90 -54.9867
      91 -54.2194      92 -53.4148      93 -54.3524      94 -54.7637      95 -54.1424
      96 -54.6346      97 -53.9565
```

Here p = 0.654, and C = −0.032 V with a scatter of 0.044 V, so the correction is 0.156 − 0.5530 × (−0.346)² + 0.5530 × (−1.346)² − (−1.346)(−0.032) − (−1)(−0.035) = +1.013 eV. Charge −2 then relaxes by (−1454.4610 + (1.013)) − (−1455.7185 + (0.704)) = 1.57 eV.

The level is the difference of the two formation energies, 5.76 − (2.83) = 2.93 eV above the valence band. Between the two relaxed structures the atoms move by ΔQ = √(Σ m Δr²) = 5.11 amu^½ Å, and the furthest by 0.38 Å. ΔQ counts only the supercell's atoms, so the frequency takes the relaxation energies E′ before any correction, 0.828 eV at charge −1 and 1.258 eV at −2. Taking that one coordinate as harmonic, ħω = ħ√(2E′)/ΔQ is then 16.3 and 20.1 meV. The Huang–Rhys factors, the corrected energies over those, are 72.4 and 78.0. An emission band's width is √(8 ln 2) S_g ħω_g √(coth(ħω_e/2kT)/S_e), where g is the state that it ends in and e the one that it starts from.

| The carrier comes from or goes to the | Zero-phonon line (eV) | Absorption (eV) | Emission (eV) | Width at 300 K (eV) |
|---|---|---|---|---|
| conduction band | 5.28 − 2.93 = 2.35 | 2.35 + 1.18 = 3.53 ± 0.08 | 2.35 − 1.57 = 0.78 ± 0.09 | 0.78 |
| valence band | 2.93 | 2.93 + 1.57 = 4.50 ± 0.09 | 2.93 − 1.18 = 1.75 ± 0.08 | 0.52 |

### The Na-on-Cs antisite (0/−1)

Among the native defects, the two relaxed states gave these values.

| State | E_defect − E_perfect (eV) | Far atoms' constant (V) | E_corr (eV) | E_f against the pure elements, at E_F = 0 (eV) |
|---|---|---|---|---|
| Na-on-Cs antisite at 0 | 21.394 | 0.000 | 0.000 | 0.11 |
| Na-on-Cs antisite at −1 | 25.944 | 0.025 | 0.217 | 5.07 |

At charge 0, with the atoms of charge −1, VASP ended with these iterations and levels, in eV.

```
       N       E                     dE             d eps       ncg     rms          rms(c)
...
DAV:   4    -0.143307577216E+04    0.83977E-01   -0.69219E-01  1008   0.203E+00    0.165E+00
DAV:   5    -0.143307210507E+04    0.36671E-02   -0.63485E-02   944   0.626E-01    0.678E-01
DAV:   6    -0.143306983446E+04    0.22706E-02   -0.23825E-02  1064   0.369E-01    0.363E-01
DAV:   7    -0.143306923387E+04    0.60059E-03   -0.69336E-03   912   0.197E-01    0.159E-01
DAV:   8    -0.143306889503E+04    0.33884E-03   -0.11324E-03   656   0.103E-01    0.774E-02
DAV:   9    -0.143306886766E+04    0.27366E-04   -0.71131E-04   592   0.702E-02
   1 F= -.14330689E+04 E0= -.14330689E+04  d E =-.128561E-16

  free  energy   TOTEN  =     -1433.06886766 eV
  energy  without entropy=    -1433.06886766  energy(sigma->0) =    -1433.06886766

 k-point     1 :       0.2300   -0.2300   -0.2500
  band No.  band energies     occupation
    348       0.3690      2.00000
    349       0.4782      2.00000
    350       0.5114      2.00000
    351       0.5340      2.00000
    352       0.5885      2.00000
    353       0.6841      2.00000
    354       3.8870      0.00000
    355       3.9785      0.00000
    356       4.2887      0.00000
    357       4.3272      0.00000
    358       4.4925      0.00000
    359       4.5049      0.00000
```

This single point took 4 min of wall time on 16 CPU cores. Its potentials at the atoms were these, and are compared with those of the old charge's relaxed cell. Its atoms are O 1 to 48, Na 49 to 55, P 56 to 57, V 58 to 61, As 62 to 63, Nb 64 to 67 and Cs 68 to 96.

```
       1 -75.8278       2 -76.1205       3 -76.6852       4 -75.8914       5 -76.0707
       6 -76.6537       7 -76.0914       8 -76.5194       9 -75.9948      10 -76.0169
      11 -76.3581      12 -76.1135      13 -75.9492      14 -76.1690      15 -76.4621
      16 -75.9671      17 -76.1947      18 -76.3264      19 -76.2034      20 -76.6406
      21 -76.1035      22 -76.3477      23 -76.7191      24 -76.0139      25 -75.9166
      26 -76.1133      27 -76.3093      28 -75.7858      29 -76.1193      30 -76.3039
      31 -76.1714      32 -76.3496      33 -75.8221      34 -76.0975      35 -76.4636
      36 -75.9067      37 -76.0501      38 -76.2292      39 -76.3284      40 -76.1122
      41 -76.2056      42 -76.4418      43 -76.1333      44 -76.2923      45 -75.9964
      46 -76.3506      47 -76.3219      48 -76.1220      49 -50.9390      50 -50.9211
      51 -51.2674      52 -51.4924      53 -50.8399      54 -50.9431      55 -51.0715
      56 -90.2935      57 -90.1523      58 -57.0736      59 -57.4165      60 -56.8560
      61 -56.8547      62 -58.0454      63 -57.9969      64 -43.2223      65 -43.2458
      66 -43.2720      67 -43.0790      68 -54.3155      69 -54.1775      70 -54.2418
      71 -54.2645      72 -54.5705      73 -54.6603      74 -54.8729      75 -54.0558
      76 -53.9866      77 -54.6200      78 -54.4363      79 -54.5045      80 -54.3872
      81 -54.8741      82 -54.5839      83 -54.2999      84 -53.9657      85 -54.2220
      86 -53.9219      87 -54.3820      88 -54.4740      89 -54.5682      90 -53.8807
      91 -53.9664      92 -54.1302      93 -54.5202      94 -54.5018      95 -54.3240
      96 -54.7059
```

Here p = 0.654, and C = 0.094 V with a scatter of 0.135 V, so the correction is 0.217 − 0.5530 × (−0.346)² + 0.5530 × (0.654)² − (0.654)(0.094) − (+1)(0.025) = +0.300 eV. Charge 0 then relaxes by (−1433.0689 + (0.300)) − (−1433.3062 + (0.000)) = 0.54 eV.

At charge −1, with the atoms of charge 0, VASP ended with these iterations and levels, in eV.

```
       N       E                     dE             d eps       ncg     rms          rms(c)
...
DAV:  20    -0.142858652242E+04   -0.19976E-02   -0.25639E-02  2048   0.311E-01    0.950E-01
DAV:  21    -0.142858945734E+04   -0.29349E-02   -0.30971E-02  1664   0.327E-01    0.908E-01
DAV:  22    -0.142859106255E+04   -0.16052E-02   -0.11017E-02  1968   0.196E-01    0.674E-01
DAV:  23    -0.142859207280E+04   -0.10103E-02   -0.45620E-03  1608   0.133E-01    0.664E-01
DAV:  24    -0.142859232195E+04   -0.24914E-03   -0.85789E-03  1584   0.151E-01    0.550E-01
DAV:  25    -0.142859226991E+04    0.52032E-04   -0.12451E-03  1192   0.777E-02
   1 F= -.14285923E+04 E0= -.14285921E+04  d E =-.409911E-03  mag=     1.0000

  free  energy   TOTEN  =     -1428.59226991 eV
  energy  without entropy=    -1428.59186000  energy(sigma->0) =    -1428.59206496

 spin component 1
 k-point     1 :       0.2300   -0.2300   -0.2500
  band No.  band energies     occupation
    349       0.3789      1.00000
    350       0.3977      1.00000
    351       0.4182      1.00000
    352       0.4372      1.00000
    353       0.4741      1.00000
    354       4.7840      0.99502
    355       4.8570      0.00483
    356       4.8718      0.00014
    357       4.8830      0.00000
    358       4.9107      0.00000
    359       4.9294      0.00000
    360       5.0060      0.00000
 spin component 2
 k-point     1 :       0.2300   -0.2300   -0.2500
  band No.  band energies     occupation
    348       0.3661      1.00000
    349       0.3745      1.00000
    350       0.3907      1.00000
    351       0.4162      1.00000
    352       0.4308      1.00000
    353       0.4751      1.00000
    354       4.9038      0.00000
    355       5.0712      0.00000
    356       5.1550      0.00000
    357       5.2070      0.00000
    358       5.2217      0.00000
    359       5.2366      0.00000
```

This single point took 10 min of wall time on 16 CPU cores. Its potentials at the atoms were these, and are compared with those of the old charge's relaxed cell. Its atoms are O 1 to 48, Na 49 to 55, P 56 to 57, V 58 to 61, As 62 to 63, Nb 64 to 67 and Cs 68 to 96.

```
       1 -76.0371       2 -76.2404       3 -75.9026       4 -76.1244       5 -76.1956
       6 -75.8729       7 -76.2129       8 -75.9223       9 -76.2084      10 -76.2374
      11 -75.9276      12 -76.1182      13 -76.2020      14 -76.4106      15 -75.8949
      16 -76.1653      17 -76.3633      18 -75.9290      19 -76.3221      20 -75.8917
      21 -76.1903      22 -76.3772      23 -75.9109      24 -76.1287      25 -76.1420
      26 -76.2700      27 -75.9460      28 -76.0326      29 -76.1912      30 -75.9226
      31 -76.2938      32 -75.9118      33 -76.0596      34 -76.3146      35 -75.9092
      36 -75.9700      37 -76.2463      38 -76.4680      39 -75.9060      40 -76.2745
      41 -76.3629      42 -75.8898      43 -76.3276      44 -75.9040      45 -76.2069
      46 -76.4235      47 -75.9342      48 -76.2241      49 -50.8076      50 -50.7460
      51 -50.8543      52 -51.1597      53 -50.7689      54 -50.8379      55 -50.8893
      56 -90.4804      57 -90.3611      58 -56.0703      59 -56.0625      60 -56.0906
      61 -56.1095      62 -58.2021      63 -58.1639      64 -43.3706      65 -43.3914
      66 -43.4133      67 -43.2819      68 -54.5661      69 -53.9932      70 -54.5914
      71 -54.1132      72 -54.7026      73 -54.6168      74 -54.4981      75 -54.3287
      76 -53.8010      77 -54.9120      78 -54.3258      79 -54.7798      80 -54.5943
      81 -54.6387      82 -54.8643      83 -54.2055      84 -53.9013      85 -54.5508
      86 -53.9106      87 -54.6277      88 -54.5954      89 -54.3657      90 -54.1901
      91 -53.9041      92 -54.4512      93 -54.4710      94 -54.5597      95 -54.5541
      96 -54.4584
```

Here p = 0.000, and C = −0.196 V with a scatter of 0.169 V, so the correction is 0.000 − 0.5530 × (0.000)² + 0.5530 × (−1.000)² − (−1.000)(−0.196) − (−1)(0.000) = +0.357 eV. Charge −1 then relaxes by (−1428.5921 + (0.357)) − (−1428.7564 + (0.217)) = 0.31 eV. At these atoms the electron is spread widely enough to count as a band's, so the defect's own relaxation energy may be larger than this.

The level is the difference of the two formation energies, 5.07 − (0.11) = 4.97 eV above the valence band. A carrier spread out at the other charge's atoms, so the marked energies may be only bounds, with no band shape.

| The carrier comes from or goes to the | Zero-phonon line (eV) | Absorption (eV) | Emission (eV) | Width at 300 K (eV) |
|---|---|---|---|---|
| conduction band | 5.28 − 4.97 = 0.31 | 0.31 + 0.54 = 0.85 ± 0.16 | 0.31 − 0.31 = 0.01 ± 0.17 or less |  |
| valence band | 4.97 | 4.97 + 0.31 = 5.27 ± 0.17 or more | 4.97 − 0.54 = 4.43 ± 0.16 |  |

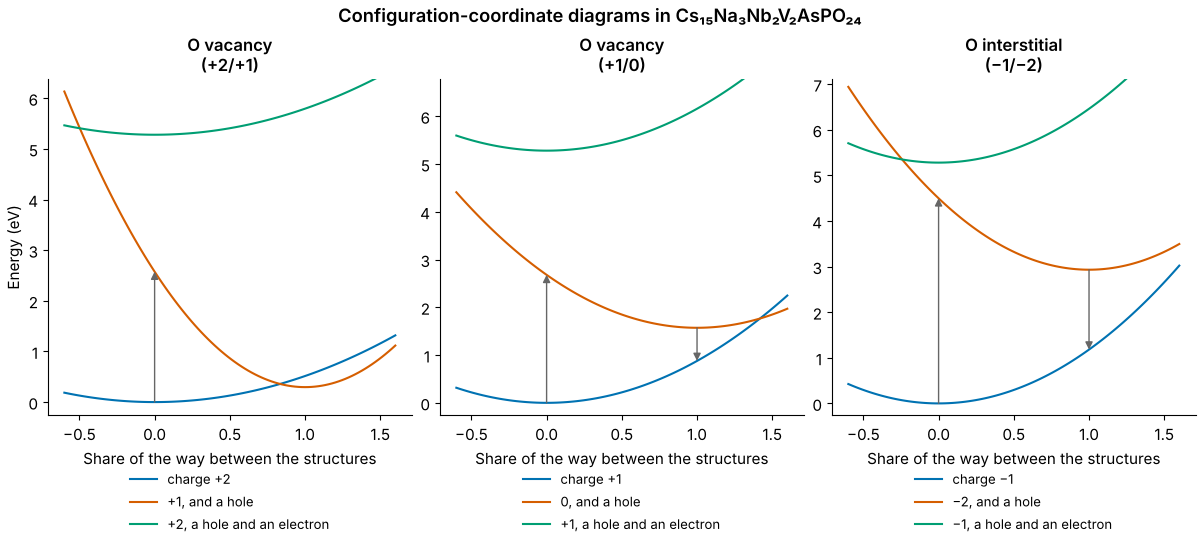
For three transitions that have a band shape, each charge state's energy along the straight line between the two relaxed structures, drawn as a parabola through its two calculated points. The arrow up is absorption of an electron from the valence band into the defect, and any arrow down is emission as a hole is caught. The green curve is the blue one raised by the gap.

### Limits

Only two points fix each parabola, so a large change of structure is described roughly. No transition's strength was calculated, nor the rate at which it would pass without light, so these are where bands would lie and not how bright they would be. An absorption above the gap would be hidden by the crystal's own. The error bars leave out the cell's size and the functional.
